# Simulated properties of VCo5F20, polymorph S1 (part 3 of 3)

The nominal charges in VCo5F20 are V +5, Co +3 and F -1. A structure search gave the polymorphs and their orderings their names. “The learned potential” is the interatomic potential of that search. PET-MAD and PET-OMat are open learned potentials, and are named wherever they're used. Our DFT code, like VASP, is a plane-wave DFT code. These logs supplement a report on the compound, whose other calculations supply the inputs that aren't derived here.

S1, an ordered state, as relaxed in r²SCAN+rVV10 with no U, in fractional coordinates:
P1; a 5.303, b 9.557, c 13.583, α 79.9, β 84.5, γ 90.0
V 0.484 0.117 0.848
V 0.972 0.620 0.850
Co 0.974 0.366 0.363
Co 0.632 0.684 0.089
Co 0.717 0.565 0.554
Co 0.478 0.614 0.350
Co 0.133 0.936 0.086
Co 0.977 0.875 0.349
Co 0.623 0.182 0.095
Co 0.219 0.822 0.551
Co 0.475 0.117 0.362
Co 0.123 0.434 0.096
F 0.281 0.773 0.403
F 0.675 0.462 0.314
F 0.902 0.423 0.487
F 0.326 0.788 0.052
F 0.430 0.523 0.131
F 0.210 0.046 0.955
F 0.361 0.281 0.861
F 0.854 0.448 0.863
F 0.060 0.824 0.225
F 0.033 0.644 0.577
F 0.782 0.690 0.403
F 0.638 0.454 0.666
F 0.171 0.542 0.319
F 0.929 0.581 0.134
F 0.826 0.849 0.052
F 0.673 0.140 0.961
F 0.583 0.942 0.873
F 0.169 0.541 0.961
F 0.559 0.728 0.226
F 0.534 0.732 0.577
F 0.273 0.268 0.402
F 0.670 0.963 0.318
F 0.931 0.905 0.481
F 0.319 0.289 0.060
F 0.430 0.016 0.133
F 0.076 0.781 0.875
F 0.227 0.597 0.768
F 0.290 0.089 0.760
F 0.054 0.328 0.232
F 0.405 0.998 0.486
F 0.773 0.195 0.402
F 0.431 0.518 0.483
F 0.175 0.045 0.313
F 0.931 0.076 0.129
F 0.819 0.345 0.061
F 0.769 0.691 0.765
F 0.704 0.636 0.958
F 0.744 0.178 0.769
F 0.553 0.221 0.231
F 0.136 0.880 0.662
V has 6 F at 1.70–1.99 Å; Co has 5 or 6 F at 1.72–2.03 Å.
By those neighbours, no two V share an anion; the Co polyhedra share corners with one another and form sheets. All the bonds between cations and anions together form sheets.

A calculation below may use another cell or other axes, or relax the structure again.

## Field gradients and hyperfine fields at the nuclei of VCo5F20, polymorph S1

A nucleus with a spin above 1/2 isn't spherical, so its energy depends on its direction in the gradient of the electric field at its site. That gradient is a traceless tensor, zero at a cubic site, and comes mostly from the atom's own p and d electrons close to the nucleus. It is therefore a sensitive mark of how a site is bonded. Its principal values are ordered so that |Vxx| ≤ |Vyy| ≤ |Vzz|, and it is described by Vzz and the asymmetry η = |Vxx − Vyy|/|Vzz|. The sign of Vzz means little where η is near 1.

VASP finds the tensor from the all-electron density that the PAW method rebuilds inside each atom. The structures are held as they were relaxed in r²SCAN+rVV10, and the dispersion term, which hardly touches the density, is left out here. Each run is made in r²SCAN+U and again in LAK, a meta-GGA of another design, and the difference is the error bar. Each functional has its own zero of total energy, so the two energies can't be compared. The bar shows how far a value hangs on the functional, and leaves out the error of the structure, vibrations and spin–orbit coupling. Like atoms' values are averaged. A gradient under 0.005×10²¹ V/m² gets no η or coupling, as all of it could be numerical noise.

The coupling C_Q = eQVzz/h sets the levels of H = h C_Q [3Iz² − I(I + 1) + η(Ix² − Iy²)]/(4I(2I − 1)), whose transitions in no magnetic field are the lines of quadrupole resonance. Nuclear constants, which are inputs: ⁵¹V, spin 7/2, Q = -52 mb; ⁵⁹Co, spin 7/2, Q = 420 mb. The usual NMR nuclei of F have no quadrupole moment, so their gradients split no NMR line.

In a magnet, the spin density at and around a nucleus gives it a field. The contact part has a share from the valence electrons and one from the core, which their exchange polarises. VASP estimates the core's share afterwards, and in PBE whatever the valence's functional. The field at an ion with a large moment also hangs strongly on how exchange is treated, so it is far less sure than the change between two meta-GGAs says. The core here is only what the PAW file freezes, so a semicore s shell that the file treats as valence counts in the valence share. The two shares have opposite signs at an ion with a large moment. The dipolar part, from the spin density round the nucleus, is a traceless tensor, of which the principal value of largest size is given. The orbital part is left out.

Polymorph S1 has the space group P1 and 52 atoms in its cell. Taken as metals: CoF3.

S1 had no gap as relaxed, with parallel spins and no U, but has one with the U used here. Density mixing didn't settle it in a trial, so its energy is minimised directly, and any cycles shown for it are those of a short restart in the usual algorithm. Spins in S1 are collinear and opposed, the lowest order that the magnetic study's r²SCAN+U in our DFT code found in this cell, with its own U and structure; in CoF3 are parallel (ferromagnetic), as relaxed, which need not be the lowest order. Other methods can rank the orders differently. The atoms of S1 stay where they were relaxed with parallel spins, and ± leaves out relaxing them again. U − J is 3.3 eV on Co (set by HSE06's moment in polymorph S9), in r²SCAN and LAK alike. The orbitals' filling isn't controlled, so a shell that can be filled in several ways need not be in the lowest, or in the same one in every run. There is no Hubbard U in CoF3, since metals and phases without spin get none, so a comparison between a phase with it and one without mixes two methods, which ± leaves out.

For reference, CoF3 and VF5 are relaxed in r²SCAN+rVV10 with no U and put through the same calculation, but for the U. They made up the lowest mixture of competing phases at 0 K in the learned potential of the structure search. DFT may favour another mixture, so a sample that split could hold other phases, with other spectra.

### VCo5F20, polymorph S1

Within 0.02 Å its space group is P1, and its cell of 52 atoms has these vectors in Å, which fix x, y and z: a₁ = (5.3034, -0.0001, 0.0069); a₂ = (0.0020, 9.5566, -0.0017); a₃ = (1.2952, 2.3750, 13.3110). Each atom's number in VASP's tables for this cell (a supercell has its own), its site and its fractional coordinates are:

```
  1 F1    0.28148 0.77293 0.40297
  2 F2    0.67480 0.46204 0.31371
  3 F3    0.90241 0.42290 0.48684
  4 F4    0.32605 0.78800 0.05191
  5 F5    0.42954 0.52259 0.13116
  6 F6    0.21012 0.04604 0.95522
  7 F7    0.36053 0.28075 0.86091
  8 F8    0.85370 0.44807 0.86350
  9 F9    0.06002 0.82394 0.22515
 10 F10   0.03325 0.64412 0.57685
 11 F11   0.78151 0.68984 0.40289
 12 F12   0.63755 0.45422 0.66602
 13 F13   0.17078 0.54200 0.31950
 14 F14   0.92949 0.58078 0.13403
 15 F15   0.82567 0.84854 0.05184
 16 F16   0.67279 0.13970 0.96109
 17 F17   0.58280 0.94206 0.87311
 18 F18   0.16866 0.54149 0.96132
 19 F19   0.55947 0.72768 0.22632
 20 F20   0.53385 0.73208 0.57654
 21 F21   0.27339 0.26767 0.40245
 22 F22   0.67029 0.96278 0.31762
 23 F23   0.93063 0.90521 0.48095
 24 F24   0.31944 0.28906 0.05974
 25 F25   0.42956 0.01642 0.13270
 26 F26   0.07558 0.78103 0.87483
 27 F27   0.22682 0.59698 0.76820
 28 F28   0.29028 0.08921 0.76013
 29 F29   0.05372 0.32776 0.23165
 30 F30   0.40507 0.99811 0.48553
 31 F31   0.77336 0.19502 0.40213
 32 F32   0.43096 0.51827 0.48256
 33 F33   0.17466 0.04517 0.31292
 34 F34   0.93113 0.07597 0.12934
 35 F35   0.81896 0.34487 0.06080
 36 F36   0.76936 0.69066 0.76546
 37 F37   0.70399 0.63569 0.95815
 38 F38   0.74429 0.17840 0.76903
 39 F39   0.55320 0.22101 0.23095
 40 F40   0.13632 0.88027 0.66214
 41 V1    0.48449 0.11682 0.84754
 42 V2    0.97247 0.61984 0.84988
 43 Co1   0.97434 0.36599 0.36311
 44 Co2   0.63188 0.68392 0.08856
 45 Co3   0.71659 0.56549 0.55359
 46 Co4   0.47767 0.61428 0.35037
 47 Co5   0.13291 0.93603 0.08635
 48 Co6   0.97674 0.87463 0.34917
 49 Co7   0.62330 0.18183 0.09529
 50 Co8   0.21879 0.82221 0.55088
 51 Co9   0.47452 0.11681 0.36196
 52 Co10  0.12325 0.43400 0.09606
```

| Site | Atoms in the cell | Neighbours (within 1.2 times either atom's nearest, as they are or scaled by covalent radii, with no atom but hydrogen between; a cation among anions lists only those) |
| --- | --- | --- |
| F1 | 1 | 3 Co at 2.02–2.14 Å |
| F2 | 1 | 2 Co at 1.90–1.95 Å |
| F3 | 1 | 2 Co at 1.86–1.98 Å |
| F4 | 1 | 2 Co at 1.85–1.96 Å |
| F5 | 1 | 2 Co at 1.85–1.97 Å |
| F6 | 1 | 1 Co at 1.91 Å; 1 V at 1.99 Å |
| F7 | 1 | 1 V at 1.73 Å |
| F8 | 1 | 1 V at 1.73 Å |
| F9 | 1 | 2 Co at 1.85–2.00 Å |
| F10 | 1 | 2 Co at 1.92–1.93 Å |
| F11 | 1 | 3 Co at 2.01–2.18 Å |
| F12 | 1 | 1 Co at 1.72 Å |
| F13 | 1 | 2 Co at 1.88–1.95 Å |
| F14 | 1 | 2 Co at 1.85–1.95 Å |
| F15 | 1 | 2 Co at 1.85–1.96 Å |
| F16 | 1 | 1 Co at 1.93 Å; 1 V at 1.96 Å |
| F17 | 1 | 1 V at 1.74 Å |
| F18 | 1 | 1 Co at 1.93 Å; 1 V at 1.96 Å |
| F19 | 1 | 2 Co at 1.85–1.99 Å |
| F20 | 1 | 2 Co at 1.91–1.92 Å |
| F21 | 1 | 2 Co at 1.92 Å |
| F22 | 1 | 2 Co at 1.88–1.95 Å |
| F23 | 1 | 2 Co at 1.86–1.97 Å |
| F24 | 1 | 2 Co at 1.84–1.96 Å |
| F25 | 1 | 2 Co at 1.85–1.96 Å |
| F26 | 1 | 1 V at 1.73 Å |
| F27 | 1 | 1 V at 1.70 Å |
| F28 | 1 | 1 V at 1.70 Å |
| F29 | 1 | 2 Co at 1.89–1.94 Å |
| F30 | 1 | 2 Co at 1.86–1.97 Å |
| F31 | 1 | 2 Co at 1.92 Å |
| F32 | 1 | 2 Co at 1.86–1.97 Å |
| F33 | 1 | 2 Co at 1.90–1.95 Å |
| F34 | 1 | 2 Co at 1.85–1.97 Å |
| F35 | 1 | 2 Co at 1.84–1.96 Å |
| F36 | 1 | 1 V at 1.70 Å |
| F37 | 1 | 1 Co at 1.91 Å; 1 V at 1.97 Å |
| F38 | 1 | 1 V at 1.70 Å |
| F39 | 1 | 2 Co at 1.89–1.94 Å |
| F40 | 1 | 1 Co at 1.72 Å |
| V1 | 1 | 6 F at 1.70–1.99 Å |
| V2 | 1 | 6 F at 1.70–1.97 Å |
| Co1 | 1 | 6 F at 1.86–1.95 Å |
| Co2 | 1 | 6 F at 1.85–1.99 Å |
| Co3 | 1 | 6 F at 1.72–2.18 Å |
| Co4 | 1 | 6 F at 1.85–2.03 Å |
| Co5 | 1 | 6 F at 1.85–2.00 Å |
| Co6 | 1 | 6 F at 1.85–2.03 Å |
| Co7 | 1 | 6 F at 1.84–1.97 Å |
| Co8 | 1 | 6 F at 1.72–2.14 Å |
| Co9 | 1 | 6 F at 1.86–1.95 Å |
| Co10 | 1 | 6 F at 1.84–1.97 Å |

The main run is in r²SCAN+U, on a 5×3×2 mesh of k-points. Its settings, its last cycles and its gradients are:

```
ENCUT = 600
LASPH = True
EDIFF = 1.56e-05
ISMEAR = 0
SIGMA = 0.03
ISPIN = 2
LDAU = True
LDAUL = -1 -1 2
LDAUU = 0.0 0.0 3.3
METAGGA = R2SCAN
LEFG = True

       N       E                     dE             d eps       ncg     rms          rms(c)
DAV:   3    -0.408184220047E+03    0.21125E-05   -0.69375E-06 12000   0.461E-02    0.662E-03
DAV:   4    -0.408184216888E+03    0.31592E-05   -0.70148E-06 12000   0.380E-02    0.600E-03
DAV:   5    -0.408184217461E+03   -0.57314E-06   -0.56209E-06 12000   0.393E-02
   1 F= -.40818422E+03 E0= -.40818422E+03  d E =-.162687E-21  mag=     0.0000

Electric field gradients (V/A^2)
---------------------------------------------------------------------
 ion       V_xx      V_yy      V_zz      V_xy      V_xz      V_yz
---------------------------------------------------------------------
   1      -5.259    -6.024    11.283   -79.192    14.792    43.632
   2      26.559    17.519   -44.078  -100.040    15.927     8.153
   3     -63.651    12.829    50.823   -44.635   -29.187    81.194
   4      39.725    31.499   -71.224   -92.380     5.255    10.653
   5      39.686    26.325   -66.010    93.352     2.689   -14.529
   6     -20.037   -56.880    76.917    18.771   -64.590   -59.360
   7     -18.547    60.117   -41.570   -31.026     5.659   -19.045
   8     -17.709    58.586   -40.877    31.871     5.294    19.027
   9     -75.978   -36.780   112.758    -8.366   -25.505     7.312
  10      39.562    11.975   -51.538   100.270     8.075   -13.687
  11      -3.092    -5.779     8.871    80.582    14.375   -43.293
  12     -35.975   -16.652    52.628    12.223   -15.690   -50.366
  13      40.524     4.544   -45.068    94.855     5.346   -18.920
  14      38.204    28.618   -66.822   -88.532    14.012     9.673
  15      39.613    30.733   -70.346    93.018     1.620   -12.835
  16     -27.311   -59.885    87.197    29.171    38.353    59.667
  17     -17.769    59.825   -42.056   -35.449    -0.589     7.851
  18     -23.913   -62.919    86.831   -31.088    41.100   -58.031
  19     -77.072   -35.650   112.722     8.602   -25.498    -7.498
  20      39.145    13.835   -52.981  -100.267    11.308    11.739
  21      32.055    13.287   -45.342  -100.321     6.891    10.298
  22      39.646     5.243   -44.890   -95.091     5.703    18.955
  23     -11.489   -54.032    65.521   -35.026    33.264    34.005
  24      38.851    33.253   -72.104   -91.217     4.892    11.827
  25      37.878    28.240   -66.119    88.205    14.969    -9.063
  26     -16.258    59.475   -43.217    34.278    -3.499    -8.134
  27      17.326   -42.591    25.265   -22.618   -44.024    12.770
  28       9.356   -41.063    31.707    23.542    39.447    17.604
  29     -83.246   -41.963   125.209    -6.855   -29.477    -1.061
  30     -63.533    14.006    49.527    44.386   -28.161   -81.006
  31      32.078    13.557   -45.636   100.349     7.239    -8.813
  32     -12.207   -54.176    66.383    35.009    34.093   -33.932
  33      27.387    16.911   -44.298   100.501    16.250    -8.543
  34      39.428    26.855   -66.283   -93.263     1.375    15.865
  35      39.317    33.373   -72.690    91.284     5.256   -10.221
  36      11.306   -40.850    29.544   -25.605    42.373   -17.333
  37     -21.114   -54.989    76.103   -17.753   -63.364    60.291
  38      20.473   -40.702    20.228    23.011   -46.095   -12.380
  39     -82.967   -41.626   124.593     6.495   -29.146     0.819
  40     -35.944   -15.099    51.043   -11.648   -16.473    50.162
  41      17.154   -61.597    44.443    36.301    -7.680     3.197
  42      16.873   -62.626    45.752   -35.132    -5.278    -5.175
  43     -64.478   -27.189    91.668   -56.980   -93.550   123.755
  44      -2.881    58.534   -55.653   102.718   -58.428   -86.356
  45     -85.599   -34.383   119.981    16.114   -39.996  -108.486
  46     -81.677   -63.744   145.422    19.582   -72.581   -70.277
  47      -2.863    52.956   -50.093   -99.178   -62.156    89.074
  48     -79.754   -63.549   143.303   -18.367   -65.464    69.988
  49       4.916    85.969   -90.885   107.758   -32.155   -65.406
  50     -81.741   -27.594   109.335   -18.936   -44.679   109.295
  51     -67.517   -29.860    97.378    55.794   -93.879  -119.170
  52       3.413    79.265   -82.678  -106.053   -39.886    77.359
```

For an error bar it is repeated in LAK+U, on a 5×3×2 mesh of k-points. Its settings, its last cycles and its gradients are:

```
ENCUT = 600
LASPH = True
EDIFF = 1.56e-05
ISMEAR = 0
SIGMA = 0.03
ISPIN = 2
LDAU = True
LDAUL = -1 -1 2
LDAUU = 0.0 0.0 3.3
METAGGA = LAK
LEFG = True

       N       E                     dE             d eps       ncg     rms          rms(c)
DAV:   3    -0.132159529464E+03   -0.23680E-05   -0.31218E-06 11895   0.482E-02    0.658E-03
DAV:   4    -0.132159536619E+03   -0.71549E-05   -0.49421E-06 11715   0.271E-02    0.669E-03
DAV:   5    -0.132159536748E+03   -0.12966E-06   -0.32489E-06 11280   0.285E-02
   1 F= -.13215954E+03 E0= -.13215954E+03  d E =-.129824E-51  mag=     0.0000

Electric field gradients (V/A^2)
---------------------------------------------------------------------
 ion       V_xx      V_yy      V_zz      V_xy      V_xz      V_yz
---------------------------------------------------------------------
   1      -5.416    -6.271    11.687   -74.404    14.230    41.610
   2      25.288    16.193   -41.481   -94.256    14.078     7.354
   3     -60.450    13.458    46.992   -41.669   -28.330    77.194
   4      37.972    29.576   -67.548   -87.237     4.753    10.328
   5      37.662    24.533   -62.196    88.044     2.342   -13.626
   6     -18.387   -54.505    72.893    18.231   -61.715   -55.906
   7     -18.600    59.380   -40.779   -30.954     5.203   -18.064
   8     -17.659    57.859   -40.200    31.738     5.068    18.031
   9     -71.174   -35.596   106.770    -8.096   -24.592     6.936
  10      37.143    10.959   -48.102    94.671     7.498   -12.728
  11      -3.522    -5.976     9.498    75.804    14.122   -41.414
  12     -33.571   -15.537    49.108    11.518   -14.446   -46.987
  13      37.784     4.567   -42.352    89.680     5.825   -18.389
  14      36.458    27.218   -63.676   -83.415    13.341     8.931
  15      37.839    29.010   -66.849    87.853     1.245   -12.428
  16     -25.640   -56.722    82.362    27.866    36.921    56.462
  17     -17.906    59.012   -41.106   -35.039    -0.359     7.024
  18     -22.335   -59.727    82.062   -29.728    39.654   -54.848
  19     -72.255   -34.668   106.923     8.290   -24.393    -7.117
  20      36.865    12.723   -49.587   -94.622    10.520    10.661
  21      29.137    11.772   -40.909   -96.052     6.070     9.229
  22      36.819     5.119   -41.938   -90.169     5.923    18.259
  23     -11.025   -51.409    62.434   -32.766    31.754    31.978
  24      37.062    31.360   -68.422   -85.874     4.554    10.636
  25      36.126    26.947   -63.073    83.076    14.321    -8.457
  26     -16.438    58.830   -42.391    33.926    -3.157    -7.370
  27      17.744   -42.539    24.795   -22.575   -44.039    12.817
  28       9.817   -40.817    31.001    23.747    39.565    17.849
  29     -78.754   -39.230   117.984    -6.019   -28.215    -0.488
  30     -60.239    14.541    45.698    41.398   -27.543   -77.042
  31      29.252    12.350   -41.602    95.944     6.138    -7.849
  32     -11.786   -51.665    63.451    32.816    32.681   -31.787
  33      25.801    15.658   -41.458    95.008    14.789    -8.066
  34      37.456    24.937   -62.393   -87.954     1.021    15.065
  35      37.506    31.427   -68.933    85.901     4.883    -9.032
  36      11.619   -40.781    29.162   -25.602    42.391   -17.115
  37     -19.364   -52.640    72.005   -17.269   -60.464    56.824
  38      20.976   -40.398    19.423    22.898   -45.930   -12.629
  39     -78.387   -38.922   117.309     5.637   -28.086     0.268
  40     -33.417   -14.115    47.532   -10.833   -15.211    46.795
  41      17.001   -60.928    43.926    35.874    -7.448     3.233
  42      16.829   -62.163    45.335   -34.860    -5.136    -5.189
  43     -73.424   -39.112   112.536   -47.824   -87.935   114.540
  44      -2.477    59.712   -57.235   104.113   -56.451   -83.069
  45     -89.187   -35.533   124.720    17.245   -41.392  -113.360
  46     -80.750   -57.511   138.260    20.302   -67.340   -79.164
  47      -2.568    55.777   -53.209  -101.349   -59.075    85.090
  48     -80.258   -61.606   141.864   -15.845   -56.870    74.649
  49       2.959    86.889   -89.848   108.071   -31.459   -63.486
  50     -85.238   -28.788   114.026   -20.097   -46.158   114.030
  51     -78.476   -43.152   121.629    42.891   -83.232  -110.984
  52       1.294    79.549   -80.843  -106.053   -39.858    76.370
```

VASP's hyperfine couplings need a net moment, so for those the cell is run in r²SCAN with its spins parallel, as a strong field would leave them.

```
       N       E                     dE             d eps       ncg     rms          rms(c)
DAV:   3    -0.407445879251E+03   -0.18410E-05   -0.74936E-06 14430   0.406E-02    0.703E-03
DAV:   4    -0.407445881763E+03   -0.25119E-05   -0.15741E-05 15825   0.323E-02    0.691E-03
DAV:   5    -0.407445881545E+03    0.21738E-06   -0.42622E-06 14400   0.283E-02
   1 F= -.40744588E+03 E0= -.40744588E+03  d E =-.542797E-63  mag=    40.0000
```

In r²SCAN, every nucleus was given a gyromagnetic ratio of 1 MHz/T, so a coupling in MHz, times half of the cell's moment of 40.000 μB, is a field in tesla.

```
Fermi contact (isotropic) hyperfine coupling parameter (MHz)
 -------------------------------------------------------------
  ion      A_pw      A_1PS     A_1AE     A_1c      A_tot
 -------------------------------------------------------------
   1       0.153     0.153     0.602    -0.113     0.603
   2       0.187     0.186     0.603    -0.146     0.603
   3       0.208     0.207     0.660    -0.163     0.660
   4       0.219     0.219     0.669    -0.173     0.669
   5       0.214     0.214     0.656    -0.169     0.656
   6       0.101     0.101     0.324    -0.079     0.324
   7       0.003     0.003     0.006    -0.002     0.006
   8       0.003     0.003     0.006    -0.003     0.006
   9       0.202     0.201     0.611    -0.160     0.611
  10       0.170     0.169     0.602    -0.130     0.602
  11       0.152     0.152     0.591    -0.113     0.591
  12       0.341     0.341     0.586    -0.298     0.586
  13       0.185     0.185     0.601    -0.144     0.601
  14       0.218     0.217     0.659    -0.173     0.659
  15       0.219     0.219     0.670    -0.174     0.671
  16       0.087     0.087     0.295    -0.068     0.295
  17       0.004     0.004     0.007    -0.003     0.007
  18       0.087     0.087     0.294    -0.068     0.294
  19       0.201     0.201     0.614    -0.160     0.614
  20       0.173     0.173     0.608    -0.133     0.608
  21       0.190     0.190     0.615    -0.149     0.615
  22       0.184     0.184     0.600    -0.144     0.601
  23       0.229     0.228     0.596    -0.187     0.597
  24       0.221     0.221     0.677    -0.175     0.678
  25       0.218     0.218     0.658    -0.174     0.659
  26       0.004     0.004     0.009    -0.004     0.009
  27       0.005     0.005     0.009    -0.004     0.009
  28       0.003     0.003     0.009    -0.003     0.009
  29       0.198     0.198     0.630    -0.156     0.631
  30       0.209     0.209     0.661    -0.164     0.662
  31       0.190     0.190     0.614    -0.149     0.614
  32       0.227     0.226     0.597    -0.185     0.597
  33       0.185     0.185     0.602    -0.145     0.602
  34       0.213     0.213     0.656    -0.169     0.656
  35       0.222     0.222     0.681    -0.176     0.681
  36       0.003     0.003     0.006    -0.003     0.006
  37       0.098     0.098     0.320    -0.076     0.321
  38       0.005     0.005     0.011    -0.004     0.011
  39       0.198     0.198     0.630    -0.156     0.630
  40       0.338     0.338     0.582    -0.295     0.582
  41       0.001     0.001     0.022    -0.002     0.022
  42       0.001     0.001     0.023    -0.002     0.023
  43       3.200     3.199     3.465    -5.040     3.466
  44       3.198     3.197     3.505    -5.036     3.506
  45       3.125     3.125     3.428    -4.917     3.428
  46       3.176     3.175     3.394    -5.001     3.395
  47       3.197     3.196     3.506    -5.034     3.507
  48       3.175     3.174     3.400    -4.999     3.401
  49       3.200     3.200     3.510    -5.040     3.511
  50       3.128     3.127     3.434    -4.921     3.435
  51       3.200     3.199     3.465    -5.040     3.465
  52       3.201     3.200     3.507    -5.041     3.508

Dipolar hyperfine coupling parameters (MHz)
 ---------------------------------------------------------------------
  ion      A_xx      A_yy      A_zz      A_xy      A_xz      A_yz
 ---------------------------------------------------------------------
   1       0.002    -0.000    -0.002    -0.140     0.024     0.058
   2       0.034     0.029    -0.062    -0.178     0.013     0.025
   3      -0.105     0.004     0.101    -0.066    -0.030     0.118
   4       0.051     0.060    -0.111    -0.126     0.004     0.014
   5       0.059     0.058    -0.118     0.129     0.002    -0.025
   6      -0.100    -0.005     0.105    -0.040    -0.020    -0.091
   7      -0.011    -0.010     0.021     0.003    -0.004    -0.005
   8      -0.011    -0.013     0.024    -0.002    -0.002     0.000
   9      -0.115    -0.028     0.143    -0.019    -0.031     0.013
  10       0.059     0.007    -0.066     0.162     0.009    -0.025
  11       0.005     0.000    -0.005     0.144     0.025    -0.056
  12      -0.077    -0.037     0.114     0.016    -0.026    -0.099
  13       0.072    -0.015    -0.057     0.157     0.022    -0.032
  14       0.057     0.057    -0.114    -0.124     0.018     0.018
  15       0.050     0.059    -0.109     0.127    -0.001    -0.015
  16      -0.088    -0.030     0.118     0.021    -0.049     0.069
  17      -0.008    -0.012     0.020     0.001    -0.001     0.003
  18      -0.091    -0.033     0.123    -0.022    -0.045    -0.068
  19      -0.118    -0.027     0.145     0.020    -0.031    -0.012
  20       0.054     0.008    -0.063    -0.163     0.014     0.023
  21       0.047     0.021    -0.068    -0.161     0.016     0.017
  22       0.071    -0.014    -0.057    -0.159     0.021     0.033
  23      -0.022    -0.097     0.119    -0.069     0.043     0.070
  24       0.056     0.059    -0.114    -0.125     0.008     0.021
  25       0.057     0.055    -0.112     0.124     0.019    -0.018
  26      -0.010    -0.015     0.025    -0.002    -0.002     0.001
  27      -0.007    -0.020     0.027    -0.005    -0.003    -0.002
  28      -0.010    -0.007     0.017     0.004     0.003     0.005
  29      -0.137    -0.038     0.174    -0.034    -0.046    -0.000
  30      -0.106     0.006     0.100     0.065    -0.031    -0.119
  31       0.048     0.022    -0.070     0.160     0.015    -0.016
  32      -0.023    -0.097     0.120     0.069     0.044    -0.069
  33       0.035     0.027    -0.061     0.181     0.016    -0.027
  34       0.059     0.060    -0.119    -0.129     0.002     0.026
  35       0.056     0.058    -0.114     0.125     0.007    -0.021
  36      -0.008    -0.018     0.026     0.000     0.001     0.001
  37      -0.098    -0.007     0.105     0.039    -0.018     0.092
  38      -0.009    -0.009     0.018     0.002    -0.001    -0.003
  39      -0.136    -0.038     0.173     0.033    -0.045    -0.001
  40      -0.076    -0.036     0.113    -0.017    -0.024     0.103
  41      -0.006    -0.014     0.020     0.005    -0.001    -0.001
  42      -0.006    -0.020     0.025    -0.004    -0.001    -0.000
  43      -0.232    -0.105     0.337    -0.326    -0.485     0.606
  44       0.002     0.292    -0.293     0.599    -0.400    -0.461
  45      -0.472    -0.168     0.640     0.107    -0.212    -0.653
  46      -0.386    -0.340     0.725     0.159    -0.408    -0.433
  47      -0.002     0.283    -0.281    -0.587    -0.415     0.471
  48      -0.398    -0.361     0.759    -0.137    -0.379     0.422
  49       0.005     0.438    -0.443     0.672    -0.252    -0.330
  50      -0.456    -0.139     0.595    -0.132    -0.242     0.665
  51      -0.258    -0.111     0.369     0.314    -0.476    -0.605
  52      -0.006     0.402    -0.396    -0.657    -0.282     0.386
```

VASP's hyperfine couplings need a net moment, so for those the cell is run in LAK with its spins parallel, as a strong field would leave them.

```
       N       E                     dE             d eps       ncg     rms          rms(c)
DAV:   3    -0.131497084390E+03    0.23941E-05   -0.49108E-06 14475   0.612E-02    0.649E-03
DAV:   4    -0.131497084319E+03    0.71639E-07   -0.61244E-06 14340   0.287E-02    0.640E-03
DAV:   5    -0.131497085508E+03   -0.11891E-05   -0.38698E-06 14040   0.298E-02
   1 F= -.13149709E+03 E0= -.13149709E+03  d E =-.990391E-97  mag=    40.0000
```

In LAK, every nucleus was given a gyromagnetic ratio of 1 MHz/T, so a coupling in MHz, times half of the cell's moment of 40.000 μB, is a field in tesla.

```
Fermi contact (isotropic) hyperfine coupling parameter (MHz)
 -------------------------------------------------------------
  ion      A_pw      A_1PS     A_1AE     A_1c      A_tot
 -------------------------------------------------------------
   1       0.156     0.156     0.635    -0.114     0.635
   2       0.184     0.184     0.633    -0.142     0.633
   3       0.210     0.209     0.709    -0.162     0.709
   4       0.220     0.220     0.721    -0.172     0.722
   5       0.214     0.214     0.705    -0.167     0.706
   6       0.100     0.099     0.339    -0.077     0.339
   7       0.003     0.003     0.006    -0.002     0.006
   8       0.003     0.003     0.006    -0.002     0.006
   9       0.204     0.204     0.662    -0.159     0.662
  10       0.170     0.169     0.634    -0.128     0.634
  11       0.155     0.155     0.622    -0.114     0.623
  12       0.344     0.344     0.669    -0.296     0.669
  13       0.183     0.183     0.632    -0.141     0.633
  14       0.218     0.218     0.708    -0.170     0.708
  15       0.221     0.220     0.723    -0.172     0.723
  16       0.087     0.087     0.309    -0.066     0.309
  17       0.003     0.003     0.006    -0.003     0.006
  18       0.087     0.087     0.308    -0.066     0.308
  19       0.204     0.204     0.665    -0.159     0.665
  20       0.173     0.173     0.640    -0.131     0.640
  21       0.189     0.188     0.649    -0.145     0.649
  22       0.183     0.182     0.632    -0.140     0.632
  23       0.230     0.229     0.647    -0.185     0.647
  24       0.222     0.222     0.731    -0.173     0.731
  25       0.219     0.218     0.708    -0.171     0.708
  26       0.004     0.004     0.009    -0.003     0.009
  27       0.005     0.005     0.009    -0.004     0.009
  28       0.003     0.003     0.010    -0.003     0.010
  29       0.199     0.199     0.675    -0.154     0.675
  30       0.211     0.211     0.710    -0.163     0.711
  31       0.188     0.188     0.648    -0.145     0.648
  32       0.228     0.227     0.647    -0.183     0.647
  33       0.183     0.182     0.630    -0.141     0.631
  34       0.214     0.214     0.705    -0.167     0.706
  35       0.223     0.223     0.734    -0.174     0.735
  36       0.003     0.003     0.006    -0.003     0.006
  37       0.096     0.096     0.335    -0.074     0.335
  38       0.005     0.005     0.012    -0.004     0.012
  39       0.199     0.199     0.675    -0.154     0.675
  40       0.341     0.341     0.665    -0.293     0.665
  41       0.001     0.001     0.024    -0.001     0.024
  42       0.001     0.001     0.022    -0.001     0.022
  43       3.264     3.261     3.745    -5.136     3.748
  44       3.263     3.260     3.799    -5.133     3.802
  45       3.189     3.186     3.726    -5.010     3.729
  46       3.241     3.237     3.681    -5.097     3.684
  47       3.262     3.259     3.801    -5.131     3.804
  48       3.239     3.236     3.689    -5.095     3.692
  49       3.265     3.262     3.803    -5.137     3.806
  50       3.191     3.188     3.729    -5.014     3.732
  51       3.264     3.261     3.744    -5.136     3.747
  52       3.266     3.263     3.798    -5.138     3.801

Dipolar hyperfine coupling parameters (MHz)
 ---------------------------------------------------------------------
  ion      A_xx      A_yy      A_zz      A_xy      A_xz      A_yz
 ---------------------------------------------------------------------
   1      -0.000    -0.001     0.001    -0.140     0.025     0.060
   2       0.036     0.029    -0.065    -0.178     0.014     0.024
   3      -0.106     0.008     0.098    -0.066    -0.034     0.121
   4       0.053     0.059    -0.113    -0.129     0.004     0.015
   5       0.062     0.057    -0.119     0.132     0.003    -0.026
   6      -0.097    -0.008     0.105    -0.036    -0.022    -0.089
   7      -0.011    -0.010     0.020     0.002    -0.004    -0.005
   8      -0.011    -0.013     0.024    -0.002    -0.001    -0.000
   9      -0.115    -0.032     0.147    -0.019    -0.034     0.014
  10       0.061     0.008    -0.068     0.163     0.009    -0.025
  11       0.003    -0.001    -0.002     0.143     0.026    -0.059
  12      -0.078    -0.039     0.117     0.017    -0.027    -0.102
  13       0.073    -0.013    -0.060     0.158     0.022    -0.033
  14       0.059     0.056    -0.115    -0.127     0.018     0.018
  15       0.053     0.058    -0.111     0.130    -0.001    -0.017
  16      -0.087    -0.030     0.117     0.019    -0.046     0.069
  17      -0.008    -0.012     0.019     0.001    -0.001     0.003
  18      -0.089    -0.032     0.122    -0.021    -0.042    -0.068
  19      -0.119    -0.030     0.149     0.020    -0.033    -0.013
  20       0.056     0.009    -0.065    -0.164     0.015     0.023
  21       0.046     0.020    -0.066    -0.164     0.015     0.018
  22       0.071    -0.012    -0.059    -0.160     0.022     0.034
  23      -0.021    -0.099     0.119    -0.068     0.045     0.068
  24       0.057     0.058    -0.116    -0.128     0.008     0.022
  25       0.058     0.055    -0.114     0.126     0.020    -0.018
  26      -0.010    -0.015     0.025    -0.001    -0.001     0.001
  27      -0.008    -0.020     0.027    -0.005    -0.002    -0.002
  28      -0.011    -0.006     0.017     0.004     0.003     0.005
  29      -0.137    -0.039     0.176    -0.031    -0.047     0.001
  30      -0.107     0.011     0.096     0.066    -0.035    -0.122
  31       0.047     0.022    -0.068     0.164     0.013    -0.017
  32      -0.022    -0.099     0.121     0.069     0.046    -0.068
  33       0.037     0.027    -0.064     0.180     0.016    -0.026
  34       0.061     0.059    -0.120    -0.132     0.002     0.027
  35       0.057     0.058    -0.115     0.128     0.007    -0.021
  36      -0.008    -0.018     0.026     0.000     0.001     0.001
  37      -0.095    -0.009     0.104     0.035    -0.019     0.091
  38      -0.010    -0.009     0.018     0.002    -0.001    -0.003
  39      -0.137    -0.038     0.175     0.030    -0.047    -0.003
  40      -0.078    -0.037     0.115    -0.018    -0.026     0.107
  41      -0.006    -0.014     0.019     0.005    -0.001    -0.001
  42      -0.006    -0.019     0.025    -0.004    -0.001     0.000
  43      -0.274    -0.135     0.409    -0.297    -0.473     0.612
  44       0.006     0.304    -0.310     0.620    -0.391    -0.455
  45      -0.482    -0.170     0.652     0.110    -0.217    -0.668
  46      -0.392    -0.336     0.728     0.158    -0.398    -0.459
  47       0.000     0.304    -0.304    -0.611    -0.401     0.462
  48      -0.406    -0.359     0.765    -0.135    -0.367     0.448
  49      -0.007     0.458    -0.450     0.683    -0.248    -0.326
  50      -0.466    -0.141     0.607    -0.135    -0.247     0.679
  51      -0.304    -0.152     0.455     0.281    -0.464    -0.601
  52      -0.019     0.425    -0.406    -0.668    -0.276     0.380
```

At Co1, atom 43 of the table, the tensor's principal values are -104.40, -108.39 and 212.79 V/Å². As 1 V/Å² is 10²⁰ V/m², Vzz = 21.279×10²¹ V/m², and η = |-10.440 − (-10.839)|/21.279 = 0.02. Its coupling is C_Q = eQVzz/h = 0.02418 × (420) × (21.279) = 216.100 MHz.

| Site | Atoms | Vzz (10²¹ V/m²) | η |
| --- | --- | --- | --- |
| F1 | 1 | -10.047 ± 0.528 | 0.60 ± 0.02 |
| F2 | 1 | +12.239 ± 0.712 | 0.39 ± 0.01 |
| F3 | 1 | +12.864 ± 0.660 | 0.32 ± 0.01 |
| F4 | 1 | +12.815 ± 0.696 | 0.21 ± <0.01 |
| F5 | 1 | +12.692 ± 0.722 | 0.20 ± <0.01 |
| F6 | 1 | +12.954 ± 0.645 | 0.24 ± <0.01 |
| F7 | 1 | +7.428 ± 0.102 | 0.21 ± 0.01 |
| F8 | 1 | +7.354 ± 0.102 | 0.21 ± 0.01 |
| F9 | 1 | +11.660 ± 0.606 | 0.38 ± 0.01 |
| F10 | 1 | +12.703 ± 0.736 | 0.31 ± <0.01 |
| F11 | 1 | -10.066 ± 0.501 | 0.64 ± 0.02 |
| F12 | 1 | +8.236 ± 0.555 | 0.10 ± <0.01 |
| F13 | 1 | +11.947 ± 0.674 | 0.38 ± 0.01 |
| F14 | 1 | +12.214 ± 0.669 | 0.29 ± <0.01 |
| F15 | 1 | +12.859 ± 0.689 | 0.19 ± <0.01 |
| F16 | 1 | +12.252 ± 0.630 | 0.40 ± <0.01 |
| F17 | 1 | +7.407 ± 0.110 | 0.16 ± 0.01 |
| F18 | 1 | +12.312 ± 0.623 | 0.43 ± <0.01 |
| F19 | 1 | +11.657 ± 0.593 | 0.40 ± 0.01 |
| F20 | 1 | +12.756 ± 0.737 | 0.31 ± <0.01 |
| F21 | 1 | +12.345 ± 0.653 | 0.33 ± 0.02 |
| F22 | 1 | +11.945 ± 0.659 | 0.39 ± 0.01 |
| F23 | 1 | -8.767 ± 0.484 | 0.85 ± 0.01 |
| F24 | 1 | +12.742 ± 0.720 | 0.23 ± <0.01 |
| F25 | 1 | +12.151 ± 0.665 | 0.29 ± <0.01 |
| F26 | 1 | +7.336 ± 0.093 | 0.20 ± 0.01 |
| F27 | 1 | +7.090 ± 0.003 | 0.42 ± <0.01 |
| F28 | 1 | +6.884 ± 0.004 | 0.46 ± <0.01 |
| F29 | 1 | +12.930 ± 0.735 | 0.37 ± <0.01 |
| F30 | 1 | +12.775 ± 0.650 | 0.32 ± 0.02 |
| F31 | 1 | +12.359 ± 0.647 | 0.32 ± 0.02 |
| F32 | 1 | -8.806 ± 0.475 | 0.87 ± 0.02 |
| F33 | 1 | +12.300 ± 0.695 | 0.40 ± <0.01 |
| F34 | 1 | +12.712 ± 0.725 | 0.20 ± <0.01 |
| F35 | 1 | +12.773 ± 0.727 | 0.22 ± <0.01 |
| F36 | 1 | +7.161 ± 0.014 | 0.43 ± <0.01 |
| F37 | 1 | +12.834 ± 0.652 | 0.24 ± <0.01 |
| F38 | 1 | +7.203 ± 0.022 | 0.35 ± 0.01 |
| F39 | 1 | +12.861 ± 0.735 | 0.37 ± <0.01 |
| F40 | 1 | +8.147 ± 0.559 | 0.07 ± <0.01 |
| V1 | 1 | -7.605 ± 0.085 | 0.24 ± <0.01 |
| V2 | 1 | -7.630 ± 0.058 | 0.22 ± <0.01 |
| Co1 | 1 | +21.279 ± 0.330 | 0.02 ± 0.02 |
| Co2 | 1 | +18.091 ± 0.114 | 0.13 ± 0.01 |
| Co3 | 1 | +18.281 ± 0.774 | 0.04 ± <0.01 |
| Co4 | 1 | +18.779 ± 0.294 | 0.10 ± 0.01 |
| Co5 | 1 | +17.942 ± 0.107 | 0.14 ± 0.01 |
| Co6 | 1 | +18.238 ± 0.269 | 0.07 ± 0.02 |
| Co7 | 1 | +17.980 ± 0.062 | 0.25 ± 0.02 |
| Co8 | 1 | +17.878 ± 0.763 | 0.06 ± 0.01 |
| Co9 | 1 | +21.158 ± 0.352 | 0.04 ± 0.01 |
| Co10 | 1 | +18.210 ± 0.074 | 0.25 ± 0.02 |

| Site | Nucleus | C_Q (MHz) | Lines with no applied or hyperfine field (MHz) |
| --- | --- | --- | --- |
| V1 | ⁵¹V | +9.56 ± 0.11 | 0.81, 1.33, 2.04 |
| V2 | ⁵¹V | +9.59 ± 0.07 | 0.80, 1.34, 2.05 |
| Co1 | ⁵⁹Co | +216.1 ± 3.4 | 15.5, 30.9, 46.3 |
| Co2 | ⁵⁹Co | +183.7 ± 1.2 | 13.9, 26.0, 39.3 |
| Co3 | ⁵⁹Co | +185.7 ± 7.9 | 13.4, 26.5, 39.8 |
| Co4 | ⁵⁹Co | +190.7 ± 3.0 | 14.1, 27.1, 40.8 |
| Co5 | ⁵⁹Co | +182.2 ± 1.1 | 13.9, 25.8, 39.0 |
| Co6 | ⁵⁹Co | +185.2 ± 2.7 | 13.5, 26.4, 39.7 |
| Co7 | ⁵⁹Co | +182.6 ± 0.6 | 15.8, 25.3, 38.9 |
| Co8 | ⁵⁹Co | +181.6 ± 7.7 | 13.1, 25.9, 38.9 |
| Co9 | ⁵⁹Co | +214.9 ± 3.6 | 15.4, 30.7, 46.0 |
| Co10 | ⁵⁹Co | +184.9 ± 0.8 | 15.9, 25.6, 39.4 |

A contact field is the valence coupling A_tot and the core's A_1c together. The table's values are r²SCAN's, but for its last column. At Co10 the field is (3.508 + (-5.041)) × 20.000 = -30.66 T. A negative field opposes the cell's net magnetic moment. Moments are those inside a sphere round each atom.

| Site | Moment (μB) | Valence part (T) | Core part (T) | Contact field (T) | Largest dipolar part (T) | Contact field in LAK (T) |
| --- | --- | --- | --- | --- | --- | --- |
| F1 | +0.130 | +12.06 | -2.26 | +9.80 ± 0.62 | -3.21 | +10.42 |
| F2 | +0.164 | +12.06 | -2.92 | +9.14 ± 0.68 | +4.20 | +9.82 |
| F3 | +0.184 | +13.20 | -3.26 | +9.94 ± 1.00 | +3.86 | +10.94 |
| F4 | +0.194 | +13.38 | -3.46 | +9.92 ± 1.08 | +3.64 | +11.00 |
| F5 | +0.189 | +13.12 | -3.38 | +9.74 ± 1.04 | +3.77 | +10.78 |
| F6 | +0.090 | +6.48 | -1.58 | +4.90 ± 0.34 | +3.13 | +5.24 |
| F7 | +0.003 | +0.12 | -0.04 | +0.08 ± <0.01 | +0.45 | +0.08 |
| F8 | +0.003 | +0.12 | -0.06 | +0.06 ± 0.02 | +0.48 | +0.08 |
| F9 | +0.178 | +12.22 | -3.20 | +9.02 ± 1.04 | +2.96 | +10.06 |
| F10 | +0.148 | +12.04 | -2.60 | +9.44 ± 0.68 | +3.95 | +10.12 |
| F11 | +0.130 | +11.82 | -2.26 | +9.56 ± 0.62 | -3.25 | +10.18 |
| F12 | +0.315 | +11.72 | -5.96 | +5.76 ± 1.70 | +3.34 | +7.46 |
| F13 | +0.162 | +12.02 | -2.88 | +9.14 ± 0.70 | +3.83 | +9.84 |
| F14 | +0.193 | +13.18 | -3.46 | +9.72 ± 1.04 | +3.62 | +10.76 |
| F15 | +0.194 | +13.42 | -3.48 | +9.94 ± 1.08 | +3.64 | +11.02 |
| F16 | +0.077 | +5.90 | -1.36 | +4.54 ± 0.32 | +3.03 | +4.86 |
| F17 | +0.004 | +0.14 | -0.06 | +0.08 ± 0.02 | +0.41 | +0.06 |
| F18 | +0.077 | +5.88 | -1.36 | +4.52 ± 0.32 | +3.07 | +4.84 |
| F19 | +0.178 | +12.28 | -3.20 | +9.08 ± 1.04 | +3.00 | +10.12 |
| F20 | +0.151 | +12.16 | -2.66 | +9.50 ± 0.68 | +3.91 | +10.18 |
| F21 | +0.168 | +12.30 | -2.98 | +9.32 ± 0.76 | +3.91 | +10.08 |
| F22 | +0.162 | +12.02 | -2.88 | +9.14 ± 0.70 | +3.86 | +9.84 |
| F23 | +0.204 | +11.94 | -3.74 | +8.20 ± 1.04 | -3.24 | +9.24 |
| F24 | +0.195 | +13.56 | -3.50 | +10.06 ± 1.10 | +3.66 | +11.16 |
| F25 | +0.193 | +13.18 | -3.48 | +9.70 ± 1.04 | +3.60 | +10.74 |
| F26 | +0.004 | +0.18 | -0.08 | +0.10 ± 0.02 | +0.50 | +0.12 |
| F27 | +0.004 | +0.18 | -0.08 | +0.10 ± <0.01 | +0.55 | +0.10 |
| F28 | +0.003 | +0.18 | -0.06 | +0.12 ± 0.02 | +0.37 | +0.14 |
| F29 | +0.175 | +12.62 | -3.12 | +9.50 ± 0.92 | +3.62 | +10.42 |
| F30 | +0.185 | +13.24 | -3.28 | +9.96 ± 1.00 | +3.88 | +10.96 |
| F31 | +0.167 | +12.28 | -2.98 | +9.30 ± 0.76 | +3.91 | +10.06 |
| F32 | +0.202 | +11.94 | -3.70 | +8.24 ± 1.04 | -3.24 | +9.28 |
| F33 | +0.163 | +12.04 | -2.90 | +9.14 ± 0.66 | +4.24 | +9.80 |
| F34 | +0.189 | +13.12 | -3.38 | +9.74 ± 1.04 | +3.79 | +10.78 |
| F35 | +0.196 | +13.62 | -3.52 | +10.10 ± 1.12 | +3.65 | +11.22 |
| F36 | +0.003 | +0.12 | -0.06 | +0.06 ± <0.01 | +0.52 | +0.06 |
| F37 | +0.086 | +6.42 | -1.52 | +4.90 ± 0.32 | +3.14 | +5.22 |
| F38 | +0.004 | +0.22 | -0.08 | +0.14 ± 0.02 | +0.37 | +0.16 |
| F39 | +0.175 | +12.60 | -3.12 | +9.48 ± 0.94 | +3.59 | +10.42 |
| F40 | +0.312 | +11.64 | -5.90 | +5.74 ± 1.70 | +3.38 | +7.44 |
| V1 | +0.002 | +0.44 | -0.04 | +0.40 ± 0.06 | +0.40 | +0.46 |
| V2 | +0.002 | +0.46 | -0.04 | +0.42 ± <0.01 | +0.50 | +0.42 |
| Co1 | +3.126 | +69.32 | -100.80 | -31.48 ± 3.72 | +20.63 | -27.76 |
| Co2 | +3.124 | +70.12 | -100.72 | -30.60 ± 3.98 | +20.84 | -26.62 |
| Co3 | +3.053 | +68.56 | -98.34 | -29.78 ± 4.16 | +20.82 | -25.62 |
| Co4 | +3.103 | +67.90 | -100.02 | -32.12 ± 3.86 | +20.31 | -28.26 |
| Co5 | +3.123 | +70.14 | -100.68 | -30.54 ± 4.00 | +20.83 | -26.54 |
| Co6 | +3.102 | +68.02 | -99.98 | -31.96 ± 3.90 | +20.30 | -28.06 |
| Co7 | +3.126 | +70.22 | -100.80 | -30.58 ± 3.96 | +20.87 | -26.62 |
| Co8 | +3.055 | +68.70 | -98.42 | -29.72 ± 4.08 | +20.77 | -25.64 |
| Co9 | +3.126 | +69.30 | -100.80 | -31.50 ± 3.72 | +20.64 | -27.78 |
| Co10 | +3.127 | +70.16 | -100.82 | -30.66 ± 3.92 | +20.89 | -26.74 |

### CoF3, a competing phase

Within 0.02 Å its space group is R-3c, and its cell of 8 atoms has these vectors in Å, which fix x, y and z: a₁ = (-2.4513, 4.2457, 0.0000); a₂ = (2.4513, 4.2457, 0.0000); a₃ = (-2.4513, -1.4152, -4.3389). Each atom's number in VASP's tables for this cell (a supercell has its own), its site and its fractional coordinates are:

```
  1 F1    0.89097 0.50000 0.25000
  2 F1    0.60903 0.14097 0.25000
  3 F1    0.25000 0.85903 0.25000
  4 F1    0.10903 0.50000 0.75000
  5 F1    0.39097 0.85903 0.75000
  6 F1    0.75000 0.14097 0.75000
  7 Co1   0.50000 0.00000 0.50000
  8 Co1   0.00000 0.00000 0.00000
```

| Site | Atoms in the cell | Neighbours (within 1.2 times either atom's nearest, as they are or scaled by covalent radii, with no atom but hydrogen between; a cation among anions lists only those) |
| --- | --- | --- |
| F1 | 6 | 2 Co at 1.91 Å |
| Co1 | 2 | 6 F at 1.91 Å |

The main run is in r²SCAN, on a 10×12×10 mesh of k-points. Its settings, its last cycles and its gradients are:

```
ENCUT = 600
LASPH = True
EDIFF = 1.6e-06
ISMEAR = 0
SIGMA = 0.1
ISPIN = 2
METAGGA = R2SCAN
LEFG = True
LHYPERFINE = True
NGYROMAG = 1 1

       N       E                     dE             d eps       ncg     rms          rms(c)
DAV:  20    -0.641583318977E+02    0.31742E-05   -0.12283E-05113118   0.231E-01    0.683E-03
DAV:  21    -0.641583373565E+02   -0.54587E-05   -0.44089E-06 83912   0.117E-01    0.299E-03
DAV:  22    -0.641583388617E+02   -0.15052E-05   -0.30391E-06 87416   0.631E-02
   1 F= -.64158339E+02 E0= -.64156051E+02  d E =-.457536E-02  mag=     8.0000

Electric field gradients (V/A^2)
---------------------------------------------------------------------
 ion       V_xx      V_yy      V_zz      V_xy      V_xz      V_yz
---------------------------------------------------------------------
   1      18.275   -12.859    -5.417    26.996   -83.231   -48.051
   2     -28.472    33.887    -5.415     0.006     0.003    96.121
   3      18.280   -12.863    -5.416   -26.984    83.239   -48.052
   4      18.275   -12.859    -5.417    26.996   -83.231   -48.051
   5     -28.472    33.887    -5.415     0.006     0.003    96.121
   6      18.280   -12.863    -5.416   -26.984    83.239   -48.052
   7      96.192    96.175  -192.367    -0.001    -0.009    -0.002
   8      96.192    96.176  -192.367    -0.001    -0.009    -0.002
```

For an error bar it is repeated in LAK, on a 10×12×10 mesh of k-points. Its settings, its last cycles and its gradients are:

```
ENCUT = 600
LASPH = True
EDIFF = 1.6e-06
ISMEAR = 0
SIGMA = 0.1
ISPIN = 2
METAGGA = LAK
LEFG = True
LHYPERFINE = True
NGYROMAG = 1 1

       N       E                     dE             d eps       ncg     rms          rms(c)
DAV:  26    -0.172001475487E+02    0.19769E-05   -0.82789E-07 84624   0.274E-02    0.182E-03
DAV:  27    -0.172001491599E+02   -0.16112E-05   -0.36753E-07 77072   0.238E-02    0.127E-03
DAV:  28    -0.172001478103E+02    0.13496E-05   -0.34595E-07 75512   0.309E-02
   1 F= -.17200148E+02 E0= -.17184294E+02  d E =-.317077E-01  mag=     8.0000

Electric field gradients (V/A^2)
---------------------------------------------------------------------
 ion       V_xx      V_yy      V_zz      V_xy      V_xz      V_yz
---------------------------------------------------------------------
   1      21.078   -17.328    -3.750    33.286   -62.245   -35.935
   2     -36.566    40.315    -3.749     0.005     0.001    71.883
   3      21.081   -17.331    -3.751   -33.276    62.248   -35.936
   4      21.078   -17.328    -3.750    33.286   -62.245   -35.935
   5     -36.566    40.315    -3.749     0.005     0.001    71.883
   6      21.081   -17.331    -3.751   -33.276    62.248   -35.936
   7       0.389     0.371    -0.760    -0.001    -0.009    -0.002
   8       0.389     0.371    -0.760    -0.001    -0.009    -0.002
```

In r²SCAN, every nucleus was given a gyromagnetic ratio of 1 MHz/T, so a coupling in MHz, times half of the cell's moment of 8.000 μB, is a field in tesla.

```
Fermi contact (isotropic) hyperfine coupling parameter (MHz)
 -------------------------------------------------------------
  ion      A_pw      A_1PS     A_1AE     A_1c      A_tot
 -------------------------------------------------------------
   1       1.216     1.215     3.666    -0.968     3.667
   2       1.216     1.215     3.666    -0.968     3.667
   3       1.216     1.215     3.666    -0.968     3.667
   4       1.216     1.215     3.666    -0.968     3.667
   5       1.216     1.215     3.666    -0.968     3.667
   6       1.216     1.215     3.666    -0.968     3.667
   7      15.464    15.460    16.912   -24.315    16.916
   8      15.464    15.460    16.912   -24.315    16.916

Dipolar hyperfine coupling parameters (MHz)
 ---------------------------------------------------------------------
  ion      A_xx      A_yy      A_zz      A_xy      A_xz      A_yz
 ---------------------------------------------------------------------
   1       0.104    -0.071    -0.033     0.152    -0.779    -0.450
   2      -0.159     0.192    -0.033    -0.000    -0.000     0.899
   3       0.104    -0.071    -0.033    -0.152     0.779    -0.450
   4       0.104    -0.071    -0.033     0.152    -0.779    -0.450
   5      -0.159     0.192    -0.033    -0.000    -0.000     0.899
   6       0.104    -0.071    -0.033    -0.152     0.779    -0.450
   7       2.096     2.095    -4.191    -0.000    -0.000    -0.000
   8       2.096     2.095    -4.191    -0.000    -0.000    -0.000
```

In LAK, every nucleus was given a gyromagnetic ratio of 1 MHz/T, so a coupling in MHz, times half of the cell's moment of 8.000 μB, is a field in tesla.

```
Fermi contact (isotropic) hyperfine coupling parameter (MHz)
 -------------------------------------------------------------
  ion      A_pw      A_1PS     A_1AE     A_1c      A_tot
 -------------------------------------------------------------
   1       1.281     1.279     4.063    -1.008     4.065
   2       1.281     1.279     4.063    -1.008     4.065
   3       1.281     1.279     4.063    -1.008     4.065
   4       1.281     1.279     4.063    -1.008     4.065
   5       1.281     1.279     4.063    -1.008     4.065
   6       1.281     1.279     4.063    -1.008     4.065
   7      15.838    15.815    20.761   -24.817    20.783
   8      15.838    15.815    20.761   -24.817    20.783

Dipolar hyperfine coupling parameters (MHz)
 ---------------------------------------------------------------------
  ion      A_xx      A_yy      A_zz      A_xy      A_xz      A_yz
 ---------------------------------------------------------------------
   1       0.161    -0.183     0.022     0.298    -0.518    -0.299
   2      -0.356     0.333     0.022    -0.000    -0.000     0.598
   3       0.161    -0.183     0.022    -0.298     0.518    -0.299
   4       0.161    -0.183     0.022     0.298    -0.518    -0.299
   5      -0.356     0.333     0.022    -0.000    -0.000     0.598
   6       0.161    -0.183     0.022    -0.298     0.518    -0.299
   7       0.039     0.039    -0.079    -0.000    -0.000    -0.000
   8       0.039     0.039    -0.079    -0.000    -0.000    -0.000
```

At Co1, atom 7 of the table, the tensor's principal values are 96.18, 96.19 and -192.37 V/Å². As 1 V/Å² is 10²⁰ V/m², Vzz = -19.237×10²¹ V/m², and η = |9.618 − (9.619)|/19.237 = 0.00. Its coupling is C_Q = eQVzz/h = 0.02418 × (420) × (-19.237) = -195.359 MHz.

| Site | Atoms | Vzz (10²¹ V/m²) | η |
| --- | --- | --- | --- |
| F1 | 6 | +11.233 ± 1.887 | 0.49 ± 0.28 |
| Co1 | 2 | -19.237 ± 19.161 | 0.00 ± 0.02 |

| Site | Nucleus | C_Q (MHz) | Lines with no applied or hyperfine field (MHz) |
| --- | --- | --- | --- |
| Co1 | ⁵⁹Co | -195.4 ± 194.6 | 14.0, 27.9, 41.9 |

A contact field is the valence coupling A_tot and the core's A_1c together. The table's values are r²SCAN's, but for its last column. At Co1 the field is (16.916 + (-24.315)) × 4.000 = -29.60 T. A negative field opposes the cell's net magnetic moment. Moments are those inside a sphere round each atom.

| Site | Moment (μB) | Valence part (T) | Core part (T) | Contact field (T) | Largest dipolar part (T) | Contact field in LAK (T) |
| --- | --- | --- | --- | --- | --- | --- |
| F1 | +0.224 | +14.67 | -3.87 | +10.80 ± 1.43 | +3.94 | +12.23 |
| Co1 | +3.149 | +67.66 | -97.26 | -29.60 ± 13.46 | -16.76 | -16.14 |

### VF5, a competing phase

Within 0.02 Å its space group is Pnma, and its cell of 48 atoms has these vectors in Å, which fix x, y and z: a₁ = (0.0000, -5.3652, 0.0000); a₂ = (-7.3334, 0.0000, 0.0000); a₃ = (0.0000, 0.0000, -15.7749). Each atom's number in VASP's tables for this cell (a supercell has its own), its site and its fractional coordinates are:

```
  1 F1    0.98657 0.10827 0.87783
  2 F1    0.48657 0.89173 0.12217
  3 F1    0.51343 0.60827 0.62217
  4 F1    0.01343 0.39173 0.37783
  5 F1    0.01343 0.89173 0.12217
  6 F1    0.51343 0.10827 0.87783
  7 F1    0.48657 0.39173 0.37783
  8 F1    0.98657 0.60827 0.62217
  9 F2    0.25000 0.25854 0.53678
 10 F2    0.75000 0.74146 0.46322
 11 F2    0.25000 0.75854 0.96322
 12 F2    0.75000 0.24146 0.03678
 13 F3    0.25000 0.02111 0.72271
 14 F3    0.75000 0.97889 0.27729
 15 F3    0.25000 0.52111 0.77729
 16 F3    0.75000 0.47889 0.22271
 17 F4    0.01313 0.97224 0.58410
 18 F4    0.51313 0.02776 0.41590
 19 F4    0.48687 0.47224 0.91590
 20 F4    0.98687 0.52776 0.08410
 21 F4    0.98687 0.02776 0.41590
 22 F4    0.48687 0.97224 0.58410
 23 F4    0.51313 0.52776 0.08410
 24 F4    0.01313 0.47224 0.91590
 25 F5    0.00096 0.27180 0.66792
 26 F5    0.50096 0.72820 0.33208
 27 F5    0.49904 0.77180 0.83208
 28 F5    0.99904 0.22820 0.16792
 29 F5    0.99904 0.72820 0.33208
 30 F5    0.49904 0.27180 0.66792
 31 F5    0.50096 0.22820 0.16792
 32 F5    0.00096 0.77180 0.83208
 33 F6    0.75000 0.35529 0.54324
 34 F6    0.25000 0.64471 0.45676
 35 F6    0.75000 0.85529 0.95676
 36 F6    0.25000 0.14471 0.04324
 37 F7    0.75000 0.48043 0.75065
 38 F7    0.25000 0.51957 0.24935
 39 F7    0.75000 0.98043 0.74935
 40 F7    0.25000 0.01957 0.25065
 41 V1    0.25000 0.03993 0.14157
 42 V1    0.75000 0.96007 0.85843
 43 V1    0.25000 0.53993 0.35843
 44 V1    0.75000 0.46007 0.64157
 45 V2    0.75000 0.39481 0.12052
 46 V2    0.25000 0.60519 0.87948
 47 V2    0.75000 0.89481 0.37948
 48 V2    0.25000 0.10519 0.62052
```

| Site | Atoms in the cell | Neighbours (within 1.2 times either atom's nearest, as they are or scaled by covalent radii, with no atom but hydrogen between; a cation among anions lists only those) |
| --- | --- | --- |
| F1 | 8 | 1 V at 1.70 Å |
| F2 | 4 | 1 V at 1.73 Å |
| F3 | 4 | 1 V at 1.73 Å |
| F4 | 8 | 1 V at 1.70 Å |
| F5 | 8 | 2 V at 1.96–1.97 Å |
| F6 | 4 | 1 V at 1.73 Å |
| F7 | 4 | 1 V at 1.73 Å |
| V1 | 4 | 6 F at 1.70–1.97 Å |
| V2 | 4 | 6 F at 1.70–1.96 Å |

The main run is in r²SCAN, on a 5×3×2 mesh of k-points. Its settings, its last cycles and its gradients are:

```
ENCUT = 600
LASPH = True
EDIFF = 9.6e-06
ISMEAR = 0
SIGMA = 0.03
METAGGA = R2SCAN
LEFG = True

       N       E                     dE             d eps       ncg     rms          rms(c)
DAV:   9    -0.393596923741E+03    0.90357E-04   -0.10466E-04  6728   0.138E-01    0.577E-02
DAV:  10    -0.393596888110E+03    0.35631E-04   -0.23426E-04  7560   0.122E-01    0.132E-02
DAV:  11    -0.393596894951E+03   -0.68409E-05   -0.91427E-05  5928   0.604E-02
   1 F= -.39359689E+03 E0= -.39359689E+03  d E =-.267611E-22

Electric field gradients (V/A^2)
---------------------------------------------------------------------
 ion       V_xx      V_yy      V_zz      V_xy      V_xz      V_yz
---------------------------------------------------------------------
   1      16.807    20.933   -37.741    45.268    14.578    13.205
   2      16.807    20.933   -37.741   -45.268    14.578   -13.205
   3      16.807    20.933   -37.741   -45.268   -14.578    13.205
   4      16.807    20.933   -37.741    45.268   -14.578   -13.205
   5      16.807    20.933   -37.741    45.268    14.578    13.205
   6      16.807    20.933   -37.741   -45.268    14.578   -13.205
   7      16.807    20.933   -37.741   -45.268   -14.578    13.205
   8      16.807    20.933   -37.741    45.268   -14.578   -13.205
   9     -22.555   -31.804    54.360     0.000   -48.347     0.000
  10     -22.555   -31.804    54.360     0.000   -48.347     0.000
  11     -22.555   -31.804    54.360    -0.000    48.347     0.000
  12     -22.555   -31.804    54.360    -0.000    48.347    -0.000
  13      -3.393   -32.163    35.556     0.000   -57.159    -0.000
  14      -3.393   -32.163    35.556     0.000   -57.159    -0.000
  15      -3.393   -32.163    35.556    -0.000    57.159    -0.000
  16      -3.393   -32.163    35.556    -0.000    57.159     0.000
  17       5.388    21.533   -26.921    39.995    27.639    23.849
  18       5.388    21.533   -26.921   -39.995    27.639   -23.849
  19       5.388    21.533   -26.921   -39.995   -27.639    23.849
  20       5.388    21.533   -26.921    39.995   -27.639   -23.849
  21       5.388    21.533   -26.921    39.995    27.639    23.849
  22       5.388    21.533   -26.921   -39.995    27.639   -23.849
  23       5.388    21.533   -26.921   -39.995   -27.639    23.849
  24       5.388    21.533   -26.921    39.995   -27.639   -23.849
  25      21.975    49.798   -71.773   -86.793    12.097   -11.408
  26      21.975    49.798   -71.773    86.793    12.097    11.408
  27      21.975    49.798   -71.773    86.793   -12.097   -11.408
  28      21.975    49.798   -71.773   -86.793   -12.097    11.408
  29      21.975    49.798   -71.773   -86.793    12.097   -11.408
  30      21.975    49.798   -71.773    86.793    12.097    11.408
  31      21.975    49.798   -71.773    86.793   -12.097   -11.408
  32      21.975    49.798   -71.773   -86.793   -12.097    11.408
  33     -42.904   -31.932    74.836    -0.000    25.648     0.000
  34     -42.904   -31.932    74.836     0.000    25.648    -0.000
  35     -42.904   -31.932    74.836    -0.000   -25.648     0.000
  36     -42.904   -31.932    74.836     0.000   -25.648     0.000
  37     -33.239   -33.606    66.845    -0.000    39.243     0.000
  38     -33.239   -33.606    66.845     0.000    39.243     0.000
  39     -33.239   -33.606    66.845    -0.000   -39.243    -0.000
  40     -33.239   -33.606    66.845    -0.000   -39.243    -0.000
  41      34.515    28.504   -63.019    -0.000    29.459     0.000
  42      34.515    28.504   -63.019     0.000    29.459     0.000
  43      34.515    28.504   -63.019     0.000   -29.459     0.000
  44      34.515    28.504   -63.019    -0.000   -29.459    -0.000
  45      12.889    27.633   -40.522    -0.000   -50.008     0.000
  46      12.889    27.633   -40.522     0.000   -50.008     0.000
  47      12.889    27.633   -40.522     0.000    50.008    -0.000
  48      12.889    27.633   -40.522    -0.000    50.008     0.000
```

For an error bar it is repeated in LAK, on a 5×3×2 mesh of k-points. Its settings, its last cycles and its gradients are:

```
ENCUT = 600
LASPH = True
EDIFF = 9.6e-06
ISMEAR = 0
SIGMA = 0.03
METAGGA = LAK
LEFG = True

       N       E                     dE             d eps       ncg     rms          rms(c)
DAV:  10    -0.222221387074E+03    0.11249E-03   -0.69705E-04  9080   0.171E-01    0.230E-02
DAV:  11    -0.222221415640E+03   -0.28566E-04   -0.25162E-04  6400   0.800E-02    0.226E-02
DAV:  12    -0.222221419077E+03   -0.34367E-05   -0.15418E-05  3560   0.540E-02
   1 F= -.22222142E+03 E0= -.22222142E+03  d E =-.504358E-36

Electric field gradients (V/A^2)
---------------------------------------------------------------------
 ion       V_xx      V_yy      V_zz      V_xy      V_xz      V_yz
---------------------------------------------------------------------
   1      16.573    21.031   -37.604    45.420    14.455    13.389
   2      16.573    21.031   -37.604   -45.420    14.455   -13.389
   3      16.573    21.031   -37.604   -45.420   -14.455    13.389
   4      16.573    21.031   -37.604    45.420   -14.455   -13.389
   5      16.573    21.031   -37.604    45.420    14.455    13.389
   6      16.573    21.031   -37.604   -45.420    14.455   -13.389
   7      16.573    21.031   -37.604   -45.420   -14.455    13.389
   8      16.573    21.031   -37.604    45.420   -14.455   -13.389
   9     -21.085   -32.149    53.234     0.000   -47.593     0.000
  10     -21.085   -32.149    53.234     0.000   -47.593     0.000
  11     -21.085   -32.149    53.234     0.000    47.593     0.000
  12     -21.085   -32.149    53.234    -0.000    47.593    -0.000
  13      -3.313   -32.773    36.086     0.000   -55.818     0.000
  14      -3.313   -32.773    36.086     0.000   -55.818    -0.000
  15      -3.313   -32.773    36.086    -0.000    55.818    -0.000
  16      -3.313   -32.773    36.086    -0.000    55.818     0.000
  17       5.164    21.642   -26.807    40.053    27.333    24.000
  18       5.164    21.642   -26.807   -40.053    27.333   -24.000
  19       5.164    21.642   -26.807   -40.053   -27.333    24.000
  20       5.164    21.642   -26.807    40.053   -27.333   -24.000
  21       5.164    21.642   -26.807    40.053    27.333    24.000
  22       5.164    21.642   -26.807   -40.053    27.333   -24.000
  23       5.164    21.642   -26.807   -40.053   -27.333    24.000
  24       5.164    21.642   -26.807    40.053   -27.333   -24.000
  25      21.072    47.786   -68.857   -82.238    11.574   -10.855
  26      21.072    47.786   -68.857    82.238    11.574    10.855
  27      21.072    47.786   -68.857    82.238   -11.574   -10.855
  28      21.072    47.786   -68.857   -82.238   -11.574    10.855
  29      21.072    47.786   -68.857   -82.238    11.574   -10.855
  30      21.072    47.786   -68.857    82.238    11.574    10.855
  31      21.072    47.786   -68.857    82.238   -11.574   -10.855
  32      21.072    47.786   -68.857   -82.238   -11.574    10.855
  33     -41.112   -32.372    73.485    -0.000    25.526     0.000
  34     -41.112   -32.372    73.485    -0.000    25.526    -0.000
  35     -41.112   -32.372    73.485    -0.000   -25.526     0.000
  36     -41.112   -32.372    73.485     0.000   -25.526     0.000
  37     -32.243   -34.263    66.506     0.000    37.869     0.000
  38     -32.243   -34.263    66.506     0.000    37.869    -0.000
  39     -32.243   -34.263    66.506    -0.000   -37.869    -0.000
  40     -32.243   -34.263    66.506    -0.000   -37.869    -0.000
  41      34.227    28.350   -62.577    -0.000    29.139     0.000
  42      34.227    28.350   -62.577     0.000    29.139     0.000
  43      34.227    28.350   -62.577    -0.000   -29.139     0.000
  44      34.227    28.350   -62.577     0.000   -29.139    -0.000
  45      12.741    27.499   -40.240    -0.000   -49.552     0.000
  46      12.741    27.499   -40.240     0.000   -49.552     0.000
  47      12.741    27.499   -40.240     0.000    49.552    -0.000
  48      12.741    27.499   -40.240    -0.000    49.552     0.000
```

At V1, atom 41 of the table, the tensor's principal values are 28.50, 42.72 and -71.23 V/Å². As 1 V/Å² is 10²⁰ V/m², Vzz = -7.123×10²¹ V/m², and η = |2.850 − (4.272)|/7.123 = 0.20. Its coupling is C_Q = eQVzz/h = 0.02418 × (-52) × (-7.123) = 8.956 MHz.

| Site | Atoms | Vzz (10²¹ V/m²) | η |
| --- | --- | --- | --- |
| F1 | 8 | +6.783 ± 0.011 | 0.22 ± 0.01 |
| F2 | 4 | +7.768 ± 0.122 | 0.18 ± 0.02 |
| F3 | 4 | +7.647 ± 0.089 | 0.16 ± 0.03 |
| F4 | 8 | +6.795 ± 0.002 | 0.26 ± 0.01 |
| F5 | 8 | +12.517 ± 0.611 | 0.17 ± 0.01 |
| F6 | 4 | +8.018 ± 0.127 | 0.20 ± 0.02 |
| F7 | 4 | +8.040 ± 0.104 | 0.16 ± 0.03 |
| V1 | 4 | -7.123 ± 0.055 | 0.20 ± <0.01 |
| V2 | 4 | -7.051 ± 0.057 | 0.22 ± <0.01 |

| Site | Nucleus | C_Q (MHz) | Lines with no applied or hyperfine field (MHz) |
| --- | --- | --- | --- |
| V1 | ⁵¹V | +8.96 ± 0.07 | 0.73, 1.25, 1.91 |
| V2 | ⁵¹V | +8.87 ± 0.07 | 0.73, 1.24, 1.89 |

### Pictures

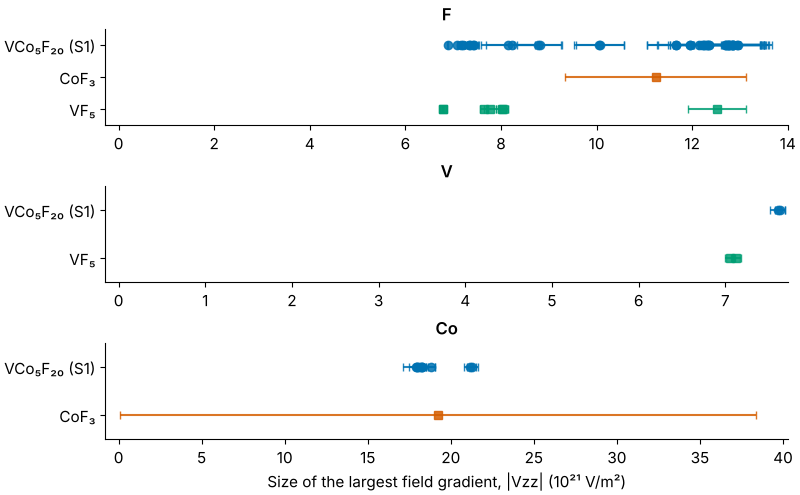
The size of the largest principal field gradient, |Vzz|, at each site of VCo5F20 (S1), as circles, and of its competing phases, as squares, in VASP's r²SCAN+U (with no U in CoF3). A bar is the change to LAK. Each element has its own scale.

In CoF3 the two functionals ended with different orbitals filled, so its ± is a change of state, and neither its lines nor its gradient's sign can tell the phases apart. VASP's printed digits give S1's fields in steps of 0.02 T, so a ± that small is only rounding.

### Wall times

Each is the whole time from the start to the converged result. Like runs can differ several times over from one machine to another.

```
VASP, r²SCAN+U, field gradients, VCo5F20 (S1), 52 atoms, 600 eV, 5×3×2 k-points: 49.3 min on 60 virtual CPU cores (AMD EPYC)
VASP, LAK+U, field gradients, VCo5F20 (S1), 52 atoms, 600 eV, 5×3×2 k-points: 66.1 min on 60 virtual CPU cores (AMD EPYC)
VASP, r²SCAN+U, field gradients and hyperfine couplings with parallel spins, VCo5F20 (S1), 52 atoms, 600 eV, 5×3×2 k-points: 82.1 min on 60 virtual CPU cores (Intel(R) Xeon(R) Processor)
VASP, LAK+U, field gradients and hyperfine couplings with parallel spins, VCo5F20 (S1), 52 atoms, 600 eV, 5×3×2 k-points: 115.3 min on 60 virtual CPU cores (AMD EPYC)
VASP, r²SCAN, field gradients and hyperfine couplings with parallel spins, CoF3, 8 atoms, 600 eV, 10×12×10 k-points: 38.1 min on 16 virtual CPU cores (AMD EPYC)
VASP, LAK, field gradients and hyperfine couplings with parallel spins, CoF3, 8 atoms, 600 eV, 10×12×10 k-points: 41.8 min on 16 virtual CPU cores (AMD EPYC)
VASP, r²SCAN, field gradients, VF5, 48 atoms, 600 eV, 5×3×2 k-points: 22.7 min on 16 virtual CPU cores (AMD EPYC)
VASP, LAK, field gradients, VF5, 48 atoms, 600 eV, 5×3×2 k-points: 27.6 min on 16 virtual CPU cores (Intel(R) Xeon(R) Processor @ 2.80GHz)
```

Further known sources of error: the PAW files or their frozen cores.

## Core-level photoemission of VCo5F20, polymorph S1

A core electron's binding energy is the cost of taking it out, and has two parts. The first is the depth of its level in the ground state, which follows the electrostatic potential at the atom. The second is the energy that the other electrons gain as they screen the hole. The second's change between crystals can outweigh the first's, so both are calculated. What the hole adds to the depth is E(hole) − E(ground) + the level in that supercell + the images' correction, or in a metal less the Fermi level in place of that correction. Softer PAW files move the zero of all levels, so a supercell's level differs from that in the crystal's own cell.

The depths come from the crystal's own cell, in r²SCAN+U at a cutoff of 500 eV, on the structure that r²SCAN+rVV10 relaxed. They are repeated in LAK, a meta-GGA of another design, for an error bar. A level includes exchange and correlation, and feels the potential over its own shell, so its shifts differ from shell to shell, and from those of the electrostatic potential at the core. The holes are made one at a time in supercells, in the same functional at 450 eV with the atoms held, and with softer PAW files for the atoms that only screen. They are made on sites that are picked to differ in depth and in neighbours, and each other site takes the screening of the one that is most like it in both.

Every energy with a hole holds a constant of that atom's PAW file, so the sums below aren't binding energies, and only their differences between crystals or sites have meaning. Each crystal's energies are counted from its own valence top, or from its Fermi level if it has no gap. A spectrometer counts from the Fermi level, whose place in a gap depends on the sample, so a measurement would shift all of one insulator's lines together, and their spacings are the safer test. Spin–orbit partners, multiplets and satellites aren't calculated.

Polymorph S1 has the space group P1 and 52 atoms in its cell. Taken as metals: CoF3.

S1 had no gap as relaxed, with parallel spins and no U, but has one with the U used here. Density mixing didn't settle it in a trial, so its energy is minimised directly, and any cycles shown for it are those of a short restart in the usual algorithm. Spins in S1 are collinear and opposed, the lowest order that the magnetic study's r²SCAN+U in our DFT code found in this cell, with its own U and structure; in CoF3 are parallel (ferromagnetic), as relaxed, which need not be the lowest order. Other methods can rank the orders differently. The atoms of S1 stay where they were relaxed with parallel spins, and ± leaves out relaxing them again. U − J is 3.3 eV on Co (set by HSE06's moment in polymorph S9), in r²SCAN and LAK alike. The orbitals' filling isn't controlled, so a shell that can be filled in several ways need not be in the lowest, or in the same one in every run. There is no Hubbard U in CoF3, since metals and phases without spin get none, so a comparison between a phase with it and one without mixes two methods, which ± leaves out.

For reference, CoF3 and VF5 are relaxed in r²SCAN+rVV10 with no U and put through the same calculation, but for the U. They made up the lowest mixture of competing phases at 0 K in the learned potential of the structure search. DFT may favour another mixture, so a sample that split could hold other phases, with other spectra.

### VCo5F20, polymorph S1

Within 0.02 Å its space group is P1, and its cell of 52 atoms has these vectors in Å, which fix x, y and z: a₁ = (5.3034, -0.0001, 0.0069); a₂ = (0.0020, 9.5566, -0.0017); a₃ = (1.2952, 2.3750, 13.3110). Each atom's number in VASP's tables for this cell (a supercell has its own), its site and its fractional coordinates are:

(This output is printed above, under “Field gradients and hyperfine fields at the nuclei of VCo5F20, polymorph S1”.)

(This table is printed above, under “Field gradients and hyperfine fields at the nuclei of VCo5F20, polymorph S1”.)

The ground state in r²SCAN+U, on a 5×3×2 mesh, where the highest filled level is at -1.6006 and the lowest empty one at 0.5693 eV. Its core levels, by atom, are:

```
       N       E                     dE             d eps       ncg     rms          rms(c)
DAV:   5    -0.407896565810E+03    0.65430E-06   -0.78906E-06 11400   0.350E-02
   1 F= -.40789657E+03 E0= -.40789657E+03  d E =-.522574E-28  mag=    -0.0000

the core state eigenenergies are
   1-  1s   -669.3931
   2-  1s   -668.6407
   3-  1s   -668.7823
   4-  1s   -669.6044
   5-  1s   -669.5827
   6-  1s   -668.9384
   7-  1s   -669.1187
   8-  1s   -669.0933
   9-  1s   -669.4445
  10-  1s   -668.3813
  11-  1s   -669.3264
  12-  1s   -668.2748
  13-  1s   -668.7692
  14-  1s   -669.5777
  15-  1s   -669.6126
  16-  1s   -668.9485
  17-  1s   -669.0926
  18-  1s   -668.9286
  19-  1s   -669.4725
  20-  1s   -668.3676
  21-  1s   -668.5068
  22-  1s   -668.7571
  23-  1s   -668.9091
  24-  1s   -669.5779
  25-  1s   -669.5881
  26-  1s   -669.0876
  27-  1s   -669.7368
  28-  1s   -669.6995
  29-  1s   -669.0096
  30-  1s   -668.7775
  31-  1s   -668.4947
  32-  1s   -668.9289
  33-  1s   -668.6107
  34-  1s   -669.5861
  35-  1s   -669.5832
  36-  1s   -669.6813
  37-  1s   -668.9807
  38-  1s   -669.7725
  39-  1s   -669.0221
  40-  1s   -668.2504
  41-  1s  -5408.7473  2s   -615.2592  2p   -516.3948
  42-  1s  -5408.7327  2s   -615.2463  2p   -516.3818
  43-  1s  -7644.6197  2s   -912.3891  2p   -784.3387
  44-  1s  -7645.4001  2s   -913.1654  2p   -785.1155
  45-  1s  -7644.0370  2s   -911.7693  2p   -783.7222
  46-  1s  -7644.8814  2s   -912.6482  2p   -784.5979
  47-  1s  -7645.4020  2s   -913.1658  2p   -785.1161
  48-  1s  -7644.8649  2s   -912.6309  2p   -784.5807
  49-  1s  -7645.3110  2s   -913.0798  2p   -785.0295
  50-  1s  -7644.0346  2s   -911.7688  2p   -783.7216
  51-  1s  -7644.6108  2s   -912.3809  2p   -784.3304
  52-  1s  -7645.3056  2s   -913.0747  2p   -785.0244
```

The ground state in LAK+U, on a 5×3×2 mesh, where the highest filled level is at -1.5183 and the lowest empty one at 0.8710 eV. Its core levels, by atom, are:

```
       N       E                     dE             d eps       ncg     rms          rms(c)
DAV:   5    -0.132321612116E+03   -0.31393E-05   -0.61528E-06 11330   0.386E-02
   1 F= -.13232161E+03 E0= -.13232161E+03  d E =-.795016E-38  mag=    -0.0000

the core state eigenenergies are
   1-  1s   -670.3282
   2-  1s   -669.5288
   3-  1s   -669.6621
   4-  1s   -670.4782
   5-  1s   -670.4633
   6-  1s   -669.8131
   7-  1s   -669.9858
   8-  1s   -669.9679
   9-  1s   -670.3572
  10-  1s   -669.2663
  11-  1s   -670.2602
  12-  1s   -669.0930
  13-  1s   -669.6725
  14-  1s   -670.4553
  15-  1s   -670.4870
  16-  1s   -669.8271
  17-  1s   -669.9606
  18-  1s   -669.8082
  19-  1s   -670.3857
  20-  1s   -669.2479
  21-  1s   -669.3788
  22-  1s   -669.6580
  23-  1s   -669.7877
  24-  1s   -670.4530
  25-  1s   -670.4636
  26-  1s   -669.9633
  27-  1s   -670.6189
  28-  1s   -670.5651
  29-  1s   -669.9063
  30-  1s   -669.6534
  31-  1s   -669.3704
  32-  1s   -669.8081
  33-  1s   -669.5029
  34-  1s   -670.4640
  35-  1s   -670.4574
  36-  1s   -670.5628
  37-  1s   -669.8566
  38-  1s   -670.6398
  39-  1s   -669.9151
  40-  1s   -669.0654
  41-  1s  -5417.6068  2s   -619.3839  2p   -520.9602
  42-  1s  -5417.6023  2s   -619.3807  2p   -520.9568
  43-  1s  -7655.3302  2s   -917.4782  2p   -790.0572
  44-  1s  -7656.1045  2s   -918.2493  2p   -790.8287
  45-  1s  -7654.7253  2s   -916.8234  2p   -789.4077
  46-  1s  -7655.6159  2s   -917.7595  2p   -790.3389
  47-  1s  -7656.1051  2s   -918.2486  2p   -790.8281
  48-  1s  -7655.5991  2s   -917.7419  2p   -790.3214
  49-  1s  -7656.0099  2s   -918.1583  2p   -790.7373
  50-  1s  -7654.7217  2s   -916.8215  2p   -789.4057
  51-  1s  -7655.3182  2s   -917.4665  2p   -790.0455
  52-  1s  -7656.0057  2s   -918.1542  2p   -790.7333
```

A level's depth is the highest filled level less its own energy:

| Site | Shell | Depth in r²SCAN (eV) | Depth in LAK (eV) |
| --- | --- | --- | --- |
| F1 | 1s | 667.793 | 668.810 |
| F2 | 1s | 667.040 | 668.011 |
| F3 | 1s | 667.182 | 668.144 |
| F4 | 1s | 668.004 | 668.960 |
| F5 | 1s | 667.982 | 668.945 |
| F6 | 1s | 667.338 | 668.295 |
| F7 | 1s | 667.518 | 668.468 |
| F8 | 1s | 667.493 | 668.450 |
| F9 | 1s | 667.844 | 668.839 |
| F10 | 1s | 666.781 | 667.748 |
| F11 | 1s | 667.726 | 668.742 |
| F12 | 1s | 666.674 | 667.575 |
| F13 | 1s | 667.169 | 668.154 |
| F14 | 1s | 667.977 | 668.937 |
| F15 | 1s | 668.012 | 668.969 |
| F16 | 1s | 667.348 | 668.309 |
| F17 | 1s | 667.492 | 668.442 |
| F18 | 1s | 667.328 | 668.290 |
| F19 | 1s | 667.872 | 668.867 |
| F20 | 1s | 666.767 | 667.730 |
| F21 | 1s | 666.906 | 667.861 |
| F22 | 1s | 667.157 | 668.140 |
| F23 | 1s | 667.308 | 668.269 |
| F24 | 1s | 667.977 | 668.935 |
| F25 | 1s | 667.988 | 668.945 |
| F26 | 1s | 667.487 | 668.445 |
| F27 | 1s | 668.136 | 669.101 |
| F28 | 1s | 668.099 | 669.047 |
| F29 | 1s | 667.409 | 668.388 |
| F30 | 1s | 667.177 | 668.135 |
| F31 | 1s | 666.894 | 667.852 |
| F32 | 1s | 667.328 | 668.290 |
| F33 | 1s | 667.010 | 667.985 |
| F34 | 1s | 667.986 | 668.946 |
| F35 | 1s | 667.983 | 668.939 |
| F36 | 1s | 668.081 | 669.045 |
| F37 | 1s | 667.380 | 668.338 |
| F38 | 1s | 668.172 | 669.122 |
| F39 | 1s | 667.422 | 668.397 |
| F40 | 1s | 666.650 | 667.547 |
| V1 | 2p | 514.794 | 519.442 |
| V2 | 2p | 514.781 | 519.439 |
| Co1 | 2p | 782.738 | 788.539 |
| Co2 | 2p | 783.515 | 789.310 |
| Co3 | 2p | 782.122 | 787.889 |
| Co4 | 2p | 782.997 | 788.821 |
| Co5 | 2p | 783.515 | 789.310 |
| Co6 | 2p | 782.980 | 788.803 |
| Co7 | 2p | 783.429 | 789.219 |
| Co8 | 2p | 782.121 | 787.887 |
| Co9 | 2p | 782.730 | 788.527 |
| Co10 | 2p | 783.424 | 789.215 |

Its holes are made in a supercell of 104 atoms, in which a hole's images lie at least 10.6 Å away. The electron leaves the cell, whose charge a uniform background cancels.

The charge's images are screened by the electrons' permittivity, which r²SCAN gives, for independent particles, at zero frequency and on a 5×3×2 mesh, as:

```
  frequency dependent      REAL DIELECTRIC FUNCTION (independent particle, no local field effects) density-density
     E(ev)        X           Y           Z          XY          YZ          ZX
  --------------------------------------------------------------------------------------------------------------
    0.000000    2.937243    3.160885    3.110976    0.001300    0.001307   -0.083273
```

With it, Ewald's sum for a point charge in this supercell gives 0.593 eV, which the images have taken off the hole's energy and is added back.

A hole in F1's 1s shell, on a 2×2×2 mesh. The net moment is held, since making a hole flips no spin. The settings with the hole are below, and then the last cycles without it and with it.

```
ENCUT = 450
LREAL = Auto
NBANDS = 488
ISMEAR = 0
SIGMA = 0.03
ISPIN = 2
LDAU = True
LDAUL = -1 -1 -1 2
LDAUU = 0.0 0.0 0.0 3.3
METAGGA = R2SCAN
ICORELEVEL = 2
CLNT = 1
CLN = 1
CLL = 0
CLZ = 1
NELECT = 944.0
NUPDOWN = 0

       N       E                     dE             d eps       ncg     rms          rms(c)
DAV:  11    -0.805004348845E+03   -0.40006E-05   -0.24840E-05  9315   0.437E-02    0.115E-02
DAV:  12    -0.805004349586E+03   -0.74145E-06   -0.21381E-05  9315   0.482E-02
   1 F= -.80500435E+03 E0= -.80500435E+03  d E =-.786480E-33  mag=    -0.0000
the core state eigenenergies are
   1-  1s   -670.3863

       N       E                     dE             d eps       ncg     rms          rms(c)
DAV:  11    -0.980540618682E+03   -0.20200E-03   -0.12368E-03 17835   0.116E-01    0.387E-02
DAV:  12    -0.980540553719E+03    0.64963E-04   -0.16355E-04 11220   0.107E-01
   1 F= -.98054055E+03 E0= -.98054055E+03  d E =-.429449E-13  mag=    -0.0000
```

VASP's list of core levels for the supercell without the hole has it at -670.3863 eV. So the hole adds (-980.541) − (-805.004) + (-670.386) + 0.593 = -845.330 eV to the level's depth.

A hole in F18's 1s shell, on a 2×2×2 mesh. The net moment is held, since making a hole flips no spin. The settings with the hole are below, and then the last cycles without it and with it.

```
ENCUT = 450
LREAL = Auto
NBANDS = 488
ISMEAR = 0
SIGMA = 0.03
ISPIN = 2
LDAU = True
LDAUL = -1 -1 -1 2
LDAUU = 0.0 0.0 0.0 3.3
METAGGA = R2SCAN
ICORELEVEL = 2
CLNT = 1
CLN = 1
CLL = 0
CLZ = 1
NELECT = 944.0
NUPDOWN = 0

       N       E                     dE             d eps       ncg     rms          rms(c)
DAV:  11    -0.805003859951E+03   -0.25116E-04   -0.34315E-05  9360   0.593E-02    0.128E-02
DAV:  12    -0.805003862895E+03   -0.29439E-05   -0.40920E-05  9360   0.615E-02
   1 F= -.80500386E+03 E0= -.80500386E+03  d E =-.788507E-34  mag=    -0.0000
the core state eigenenergies are
   1-  1s   -669.9180

       N       E                     dE             d eps       ncg     rms          rms(c)
DAV:  11    -0.981070643329E+03   -0.15073E-04   -0.41021E-05  9360   0.737E-02    0.154E-02
DAV:  12    -0.981070654157E+03   -0.10828E-04   -0.81021E-05  9825   0.560E-02
   1 F= -.98107065E+03 E0= -.98107065E+03  d E =-.113431E-18  mag=    -0.0000
```

VASP's list of core levels for the supercell without the hole has it at -669.9180 eV. So the hole adds (-981.071) − (-805.004) + (-669.918) + 0.593 = -845.392 eV to the level's depth.

A hole in F38's 1s shell, on a 2×2×2 mesh. The net moment is held, since making a hole flips no spin. The hole pulls an empty level down to the valence top or below it, and the gap, which is negative if an empty level of one spin lies under a filled one of the other, goes from 2.16 to 0.05 eV. Electrons flow into that level, and the charge may spread. The settings with the hole are below, and then the last cycles without it and with it.

```
ENCUT = 450
LREAL = Auto
NBANDS = 488
ISMEAR = 0
SIGMA = 0.03
ISPIN = 2
LDAU = True
LDAUL = -1 -1 -1 2
LDAUU = 0.0 0.0 0.0 3.3
METAGGA = R2SCAN
ICORELEVEL = 2
CLNT = 1
CLN = 1
CLL = 0
CLZ = 1
NELECT = 944.0
NUPDOWN = 0

       N       E                     dE             d eps       ncg     rms          rms(c)
DAV:  11    -0.805036899202E+03   -0.57295E-05   -0.45561E-05  9360   0.546E-02    0.349E-02
DAV:  12    -0.805036906736E+03   -0.75345E-05   -0.41608E-05  9360   0.839E-02
   1 F= -.80503691E+03 E0= -.80503691E+03  d E =-.422770E-34  mag=    -0.0000
the core state eigenenergies are
   1-  1s   -670.7684

       N       E                     dE             d eps       ncg     rms          rms(c)
DAV:  11    -0.980860843295E+03    0.18166E-04   -0.11730E-04  9630   0.122E-01    0.331E-02
DAV:  12    -0.980860845688E+03   -0.23928E-05   -0.12665E-04  9765   0.941E-02
   1 F= -.98086085E+03 E0= -.98085771E+03  d E =-.627067E-02  mag=    -0.0000
```

VASP's list of core levels for the supercell without the hole has it at -670.7684 eV. So the hole adds (-980.858) − (-805.037) + (-670.768) + 0.593 = -845.996 eV to the level's depth.

A hole in F39's 1s shell, on a 2×2×2 mesh. The net moment is held, since making a hole flips no spin. The settings with the hole are below, and then the last cycles without it and with it.

```
ENCUT = 450
LREAL = Auto
NBANDS = 488
ISMEAR = 0
SIGMA = 0.03
ISPIN = 2
LDAU = True
LDAUL = -1 -1 -1 2
LDAUU = 0.0 0.0 0.0 3.3
METAGGA = R2SCAN
ICORELEVEL = 2
CLNT = 1
CLN = 1
CLL = 0
CLZ = 1
NELECT = 944.0
NUPDOWN = 0

       N       E                     dE             d eps       ncg     rms          rms(c)
DAV:  11    -0.804999933767E+03   -0.25910E-04   -0.72136E-05  9540   0.918E-02    0.646E-02
DAV:  12    -0.804999955485E+03   -0.21718E-04   -0.75030E-05  9360   0.103E-01
   1 F= -.80499996E+03 E0= -.80499996E+03  d E =-.113044E-33  mag=    -0.0000
the core state eigenenergies are
   1-  1s   -670.0116

       N       E                     dE             d eps       ncg     rms          rms(c)
DAV:  11    -0.981200147902E+03   -0.12169E-04   -0.39864E-05  9255   0.624E-02    0.180E-02
DAV:  12    -0.981200146175E+03    0.17264E-05   -0.31862E-05  9120   0.295E-02
   1 F= -.98120015E+03 E0= -.98120015E+03  d E =-.882383E-25  mag=    -0.0000
```

VASP's list of core levels for the supercell without the hole has it at -670.0116 eV. So the hole adds (-981.200) − (-805.000) + (-670.012) + 0.593 = -845.619 eV to the level's depth.

A hole in F40's 1s shell, on a 2×2×2 mesh. The net moment is held, since making a hole flips no spin. The settings with the hole are below, and then the last cycles without it and with it.

```
ENCUT = 450
LREAL = Auto
NBANDS = 488
ISMEAR = 0
SIGMA = 0.03
ISPIN = 2
LDAU = True
LDAUL = -1 -1 -1 2
LDAUU = 0.0 0.0 0.0 3.3
METAGGA = R2SCAN
ICORELEVEL = 2
CLNT = 1
CLN = 1
CLL = 0
CLZ = 1
NELECT = 944.0
NUPDOWN = 0

       N       E                     dE             d eps       ncg     rms          rms(c)
DAV:  11    -0.804917074465E+03    0.38593E-05   -0.23556E-05  9360   0.505E-02    0.392E-02
DAV:  12    -0.804917125584E+03   -0.51119E-04   -0.50072E-05  9405   0.110E-01
   1 F= -.80491713E+03 E0= -.80491713E+03  d E =-.101695E-22  mag=    -0.0000
the core state eigenenergies are
   1-  1s   -669.2401

       N       E                     dE             d eps       ncg     rms          rms(c)
DAV:  11    -0.982371570485E+03   -0.41541E-05   -0.25398E-05  9000   0.325E-02    0.410E-02
DAV:  12    -0.982371569094E+03    0.13908E-05   -0.21007E-05  9000   0.536E-02
   1 F= -.98237157E+03 E0= -.98237157E+03  d E =-.266923E-13  mag=    -0.0000
```

VASP's list of core levels for the supercell without the hole has it at -669.2401 eV. So the hole adds (-982.372) − (-804.917) + (-669.240) + 0.593 = -846.102 eV to the level's depth.

A hole in V1's 2p shell, on a 2×2×2 mesh. The net moment is held, since making a hole flips no spin. The hole pulls an empty level down to the valence top or below it, and the gap, which is negative if an empty level of one spin lies under a filled one of the other, goes from 2.16 to 0.00 eV. Electrons flow into that level, and the charge may spread. The settings with the hole are below, and then the last cycles without it and with it.

```
ENCUT = 450
LREAL = Auto
NBANDS = 489
ISMEAR = 0
SIGMA = 0.03
ISPIN = 2
LDAU = True
LDAUL = -1 -1 -1 2
LDAUU = 0.0 0.0 0.0 3.3
NELECT = 946.0
METAGGA = R2SCAN
ICORELEVEL = 2
CLNT = 2
CLN = 2
CLL = 1
CLZ = 1
NUPDOWN = 0

       N       E                     dE             d eps       ncg     rms          rms(c)
DAV:  11    -0.807354762833E+03   -0.68556E-05   -0.41103E-05  9360   0.658E-02    0.270E-02
DAV:  12    -0.807354768241E+03   -0.54082E-05   -0.35584E-05  9360   0.522E-02
   1 F= -.80735477E+03 E0= -.80735477E+03  d E =-.695604E-28  mag=    -0.0000
the core state eigenenergies are
  81-  1s  -5409.3686  2s   -615.8947  2p   -517.0280

       N       E                     dE             d eps       ncg     rms          rms(c)
DAV:  11    -0.109024007007E+04   -0.16923E-05   -0.88282E-05  9360   0.883E-02    0.220E-01
DAV:  12    -0.109024014848E+04   -0.78406E-04   -0.32705E-04 11250   0.191E-01
   1 F= -.10902401E+04 E0= -.10902304E+04  d E =-.194235E-01  mag=    -0.0000
```

VASP's list of core levels for the supercell without the hole has it at -517.0280 eV. So the hole adds (-1090.230) − (-807.355) + (-517.028) + 0.593 = -799.311 eV to the level's depth.

A hole in Co6's 2p shell, on a 2×2×2 mesh. The atom's own moment goes from 3.08 to 2.15 μB. The net moment is held, since making a hole flips no spin. The hole pulls an empty level down to the valence top or below it, and the gap, which is negative if an empty level of one spin lies under a filled one of the other, goes from 2.16 to 0.01 eV. Electrons flow into that level, and the charge may spread. The settings with the hole are below, and then the last cycles without it and with it.

```
ENCUT = 450
LREAL = Auto
NBANDS = 488
ISMEAR = 0
SIGMA = 0.1
ISPIN = 2
LDAU = True
LDAUL = -1 -1 2 2
LDAUU = 0.0 0.0 3.3 3.3
METAGGA = R2SCAN
ICORELEVEL = 2
CLNT = 3
CLN = 2
CLL = 1
CLZ = 1
NELECT = 944.0
NUPDOWN = 0

       N       E                     dE             d eps       ncg     rms          rms(c)
DAV:  11    -0.805030562685E+03   -0.12246E-04   -0.11508E-04 10065   0.540E-02    0.251E-02
DAV:  12    -0.805030569683E+03   -0.69983E-05   -0.44555E-05  9360   0.841E-02
   1 F= -.80503057E+03 E0= -.80503057E+03  d E =-.102826E-19  mag=    -0.0000
the core state eigenenergies are
  85-  1s  -7645.4786  2s   -913.2836  2p   -785.2276

       N       E                     dE             d eps       ncg     rms          rms(c)
DAV:  12    -0.130516621727E+04   -0.11699E-03   -0.14715E-04 10335   0.833E-02    0.315E-02
DAV:  13    -0.130516615029E+04    0.66978E-04   -0.68737E-05  9495   0.834E-02
   1 F= -.13051662E+04 E0= -.13051278E+04  d E =-.766029E-01  mag=    -0.0000
```

VASP's list of core levels for the supercell without the hole has it at -785.2276 eV. So the hole adds (-1305.128) − (-805.031) + (-785.228) + 0.593 = -1284.732 eV to the level's depth.

A hole in Co8's 2p shell, on a 2×2×2 mesh. The atom's own moment goes from 3.03 to 2.10 μB. The net moment is held, since making a hole flips no spin. The hole pulls an empty level down to the valence top or below it, and the gap, which is negative if an empty level of one spin lies under a filled one of the other, goes from 2.16 to 0.00 eV. Electrons flow into that level, and the charge may spread. The settings with the hole are below, and then the last cycles without it and with it.

```
ENCUT = 450
LREAL = Auto
NBANDS = 488
ISMEAR = 0
SIGMA = 0.1
ISPIN = 2
LDAU = True
LDAUL = -1 -1 2 2
LDAUU = 0.0 0.0 3.3 3.3
METAGGA = R2SCAN
ICORELEVEL = 2
CLNT = 3
CLN = 2
CLL = 1
CLZ = 1
NELECT = 944.0
NUPDOWN = 0

       N       E                     dE             d eps       ncg     rms          rms(c)
DAV:  11    -0.805030562632E+03   -0.12243E-04   -0.11512E-04 10065   0.540E-02    0.251E-02
DAV:  12    -0.805030569629E+03   -0.69962E-05   -0.44576E-05  9360   0.842E-02
   1 F= -.80503057E+03 E0= -.80503057E+03  d E =-.102818E-19  mag=    -0.0000
the core state eigenenergies are
  85-  1s  -7644.6373  2s   -912.4117  2p   -784.3584

       N       E                     dE             d eps       ncg     rms          rms(c)
DAV:  11    -0.130506337271E+04   -0.12830E-03   -0.11354E-04  9720   0.792E-02    0.472E-02
DAV:  12    -0.130506340050E+04   -0.27781E-04   -0.21035E-04 10410   0.883E-02
   1 F= -.13050634E+04 E0= -.13050230E+04  d E =-.808302E-01  mag=    -0.0000
```

VASP's list of core levels for the supercell without the hole has it at -784.3584 eV. So the hole adds (-1305.023) − (-805.031) + (-784.358) + 0.593 = -1283.758 eV to the level's depth.

| Site | Depth (eV) | Hole taken from | What it adds (eV) | Sum (eV) |
| --- | --- | --- | --- | --- |
| F1 | 667.793 | F1 | -845.330 | -177.537 |
| F2 | 667.040 | F39 | -845.619 | -178.579 |
| F3 | 667.182 | F39 | -845.619 | -178.437 |
| F4 | 668.004 | F39 | -845.619 | -177.615 |
| F5 | 667.982 | F39 | -845.619 | -177.637 |
| F6 | 667.338 | F18 | -845.392 | -178.054 |
| F7 | 667.518 | F38 | -845.996 | -178.478 |
| F8 | 667.493 | F38 | -845.996 | -178.504 |
| F9 | 667.844 | F39 | -845.619 | -177.775 |
| F10 | 666.781 | F39 | -845.619 | -178.838 |
| F11 | 667.726 | F1 | -845.330 | -177.604 |
| F12 | 666.674 | F40 | -846.102 | -179.428 |
| F13 | 667.169 | F39 | -845.619 | -178.450 |
| F14 | 667.977 | F39 | -845.619 | -177.642 |
| F15 | 668.012 | F39 | -845.619 | -177.607 |
| F16 | 667.348 | F18 | -845.392 | -178.044 |
| F17 | 667.492 | F38 | -845.996 | -178.504 |
| F18 | 667.328 | F18 | -845.392 | -178.064 |
| F19 | 667.872 | F39 | -845.619 | -177.747 |
| F20 | 666.767 | F39 | -845.619 | -178.852 |
| F21 | 666.906 | F39 | -845.619 | -178.713 |
| F22 | 667.157 | F39 | -845.619 | -178.463 |
| F23 | 667.308 | F39 | -845.619 | -178.311 |
| F24 | 667.977 | F39 | -845.619 | -177.642 |
| F25 | 667.988 | F39 | -845.619 | -177.632 |
| F26 | 667.487 | F38 | -845.996 | -178.509 |
| F27 | 668.136 | F38 | -845.996 | -177.860 |
| F28 | 668.099 | F38 | -845.996 | -177.898 |
| F29 | 667.409 | F39 | -845.619 | -178.210 |
| F30 | 667.177 | F39 | -845.619 | -178.442 |
| F31 | 666.894 | F39 | -845.619 | -178.725 |
| F32 | 667.328 | F39 | -845.619 | -178.291 |
| F33 | 667.010 | F39 | -845.619 | -178.609 |
| F34 | 667.986 | F39 | -845.619 | -177.634 |
| F35 | 667.983 | F39 | -845.619 | -177.636 |
| F36 | 668.081 | F38 | -845.996 | -177.916 |
| F37 | 667.380 | F18 | -845.392 | -178.012 |
| F38 | 668.172 | F38 | -845.996 | -177.825 |
| F39 | 667.422 | F39 | -845.619 | -178.198 |
| F40 | 666.650 | F40 | -846.102 | -179.452 |
| V1 | 514.794 | V1 | -799.311 | -284.517 |
| V2 | 514.781 | V1 | -799.311 | -284.530 |
| Co1 | 782.738 | Co6 | -1284.732 | -501.994 |
| Co2 | 783.515 | Co6 | -1284.732 | -501.217 |
| Co3 | 782.122 | Co8 | -1283.758 | -501.636 |
| Co4 | 782.997 | Co6 | -1284.732 | -501.735 |
| Co5 | 783.515 | Co6 | -1284.732 | -501.217 |
| Co6 | 782.980 | Co6 | -1284.732 | -501.752 |
| Co7 | 783.429 | Co6 | -1284.732 | -501.303 |
| Co8 | 782.121 | Co8 | -1283.758 | -501.637 |
| Co9 | 782.730 | Co6 | -1284.732 | -502.002 |
| Co10 | 783.424 | Co6 | -1284.732 | -501.308 |

### CoF3, a competing phase

The ground state of this crystal's supercell of 48 atoms didn't settle.

### VF5, a competing phase

Within 0.02 Å its space group is Pnma, and its cell of 48 atoms has these vectors in Å, which fix x, y and z: a₁ = (0.0000, -5.3652, 0.0000); a₂ = (-7.3334, 0.0000, 0.0000); a₃ = (0.0000, 0.0000, -15.7749). Each atom's number in VASP's tables for this cell (a supercell has its own), its site and its fractional coordinates are:

(This output is printed above, under “Field gradients and hyperfine fields at the nuclei of VCo5F20, polymorph S1”.)

(This table is printed above, under “Field gradients and hyperfine fields at the nuclei of VCo5F20, polymorph S1”.)

The ground state in r²SCAN, on a 5×3×2 mesh, where the highest filled level is at -2.8308 and the lowest empty one at 0.4325 eV. Its core levels, by atom, are:

```
       N       E                     dE             d eps       ncg     rms          rms(c)
DAV:  10    -0.393634028463E+03   -0.38295E-05   -0.10936E-05  3528   0.383E-02
   1 F= -.39363403E+03 E0= -.39363403E+03  d E =-.201564E-18

the core state eigenenergies are
   1-  1s   -670.1830
   2-  1s   -670.1830
   3-  1s   -670.1830
   4-  1s   -670.1830
   5-  1s   -670.1830
   6-  1s   -670.1830
   7-  1s   -670.1830
   8-  1s   -670.1830
   9-  1s   -669.5689
  10-  1s   -669.5689
  11-  1s   -669.5689
  12-  1s   -669.5689
  13-  1s   -669.5795
  14-  1s   -669.5795
  15-  1s   -669.5795
  16-  1s   -669.5795
  17-  1s   -670.1392
  18-  1s   -670.1392
  19-  1s   -670.1392
  20-  1s   -670.1392
  21-  1s   -670.1392
  22-  1s   -670.1392
  23-  1s   -670.1392
  24-  1s   -670.1392
  25-  1s   -669.2101
  26-  1s   -669.2101
  27-  1s   -669.2101
  28-  1s   -669.2101
  29-  1s   -669.2101
  30-  1s   -669.2101
  31-  1s   -669.2101
  32-  1s   -669.2101
  33-  1s   -669.6161
  34-  1s   -669.6161
  35-  1s   -669.6161
  36-  1s   -669.6161
  37-  1s   -669.6093
  38-  1s   -669.6093
  39-  1s   -669.6093
  40-  1s   -669.6093
  41-  1s  -5409.1706  2s   -615.6818  2p   -516.8175
  42-  1s  -5409.1706  2s   -615.6818  2p   -516.8175
  43-  1s  -5409.1706  2s   -615.6818  2p   -516.8175
  44-  1s  -5409.1706  2s   -615.6818  2p   -516.8175
  45-  1s  -5409.1557  2s   -615.6766  2p   -516.8115
  46-  1s  -5409.1557  2s   -615.6766  2p   -516.8115
  47-  1s  -5409.1557  2s   -615.6766  2p   -516.8115
  48-  1s  -5409.1557  2s   -615.6766  2p   -516.8115
```

The ground state in LAK, on a 5×3×2 mesh, where the highest filled level is at -2.8212 and the lowest empty one at 0.5341 eV. Its core levels, by atom, are:

```
       N       E                     dE             d eps       ncg     rms          rms(c)
DAV:  12    -0.222727458682E+03    0.84381E-05   -0.75117E-06  3264   0.273E-02
   1 F= -.22272746E+03 E0= -.22272746E+03  d E =-.181115E-35

the core state eigenenergies are
   1-  1s   -671.1223
   2-  1s   -671.1223
   3-  1s   -671.1223
   4-  1s   -671.1223
   5-  1s   -671.1223
   6-  1s   -671.1223
   7-  1s   -671.1223
   8-  1s   -671.1223
   9-  1s   -670.5104
  10-  1s   -670.5104
  11-  1s   -670.5104
  12-  1s   -670.5104
  13-  1s   -670.5172
  14-  1s   -670.5172
  15-  1s   -670.5172
  16-  1s   -670.5172
  17-  1s   -671.0866
  18-  1s   -671.0866
  19-  1s   -671.0866
  20-  1s   -671.0866
  21-  1s   -671.0866
  22-  1s   -671.0866
  23-  1s   -671.0866
  24-  1s   -671.0866
  25-  1s   -670.1428
  26-  1s   -670.1428
  27-  1s   -670.1428
  28-  1s   -670.1428
  29-  1s   -670.1428
  30-  1s   -670.1428
  31-  1s   -670.1428
  32-  1s   -670.1428
  33-  1s   -670.5460
  34-  1s   -670.5460
  35-  1s   -670.5460
  36-  1s   -670.5460
  37-  1s   -670.5460
  38-  1s   -670.5460
  39-  1s   -670.5460
  40-  1s   -670.5460
  41-  1s  -5418.0946  2s   -619.8708  2p   -521.4471
  42-  1s  -5418.0946  2s   -619.8708  2p   -521.4471
  43-  1s  -5418.0946  2s   -619.8708  2p   -521.4471
  44-  1s  -5418.0946  2s   -619.8708  2p   -521.4471
  45-  1s  -5418.0877  2s   -619.8725  2p   -521.4482
  46-  1s  -5418.0877  2s   -619.8725  2p   -521.4482
  47-  1s  -5418.0877  2s   -619.8725  2p   -521.4482
  48-  1s  -5418.0877  2s   -619.8725  2p   -521.4482
```

A level's depth is the highest filled level less its own energy:

| Site | Shell | Depth in r²SCAN (eV) | Depth in LAK (eV) |
| --- | --- | --- | --- |
| F1 | 1s | 667.352 | 668.301 |
| F2 | 1s | 666.738 | 667.689 |
| F3 | 1s | 666.749 | 667.696 |
| F4 | 1s | 667.308 | 668.265 |
| F5 | 1s | 666.379 | 667.322 |
| F6 | 1s | 666.785 | 667.725 |
| F7 | 1s | 666.779 | 667.725 |
| V1 | 2p | 513.987 | 518.626 |
| V2 | 2p | 513.981 | 518.627 |

Its holes are made in a supercell of 96 atoms, in which a hole's images lie at least 9.1 Å away. The electron leaves the cell, whose charge a uniform background cancels.

The charge's images are screened by the electrons' permittivity, which r²SCAN gives, for independent particles, at zero frequency and on a 4×3×2 mesh, as:

```
  frequency dependent      REAL DIELECTRIC FUNCTION (independent particle, no local field effects) density-density
     E(ev)        X           Y           Z          XY          YZ          ZX
  --------------------------------------------------------------------------------------------------------------
    0.000000    3.338798    3.428656    3.741887   -0.000000    0.000000    0.000000
```

With it, Ewald's sum for a point charge in this supercell gives 0.489 eV, which the images have taken off the hole's energy and is added back.

A hole in F1's 1s shell, on a 2×2×1 mesh. The settings with the hole are below, and then the last cycles without it and with it.

```
ENCUT = 450
LREAL = Auto
NBANDS = 383
ISMEAR = 0
SIGMA = 0.03
METAGGA = R2SCAN
ICORELEVEL = 2
CLNT = 1
CLN = 1
CLL = 0
CLZ = 1
NELECT = 736.0

       N       E                     dE             d eps       ncg     rms          rms(c)
DAV:   9    -0.747613084107E+03    0.85422E-04   -0.19562E-03  4230   0.116E-01    0.879E-02
DAV:  10    -0.747613031199E+03    0.52908E-04   -0.50526E-04  3240   0.692E-02
   1 F= -.74761303E+03 E0= -.74761303E+03  d E =-.226730E-12
the core state eigenenergies are
   1-  1s   -671.7319

       N       E                     dE             d eps       ncg     rms          rms(c)
DAV:  19    -0.922449180195E+03    0.84302E-04   -0.11632E-03  3870   0.101E-01    0.788E-02
DAV:  20    -0.922449135456E+03    0.44739E-04   -0.12567E-04  1890   0.374E-02
   1 F= -.92244914E+03 E0= -.92244914E+03  d E =-.180158E-11
```

VASP's list of core levels for the supercell without the hole has it at -671.7319 eV. So the hole adds (-922.449) − (-747.613) + (-671.732) + 0.489 = -846.079 eV to the level's depth.

A hole in F5's 1s shell, on a 2×2×1 mesh. The settings with the hole are below, and then the last cycles without it and with it.

```
ENCUT = 450
LREAL = Auto
NBANDS = 383
ISMEAR = 0
SIGMA = 0.03
METAGGA = R2SCAN
ICORELEVEL = 2
CLNT = 1
CLN = 1
CLL = 0
CLZ = 1
NELECT = 736.0

       N       E                     dE             d eps       ncg     rms          rms(c)
DAV:  10    -0.747580417780E+03    0.99549E-04   -0.33515E-04  2790   0.621E-02    0.732E-02
DAV:  11    -0.747580361961E+03    0.55819E-04   -0.81415E-04  3540   0.753E-02
   1 F= -.74758036E+03 E0= -.74758036E+03  d E =-.828970E-13
the core state eigenenergies are
   1-  1s   -670.7637

       N       E                     dE             d eps       ncg     rms          rms(c)
DAV:  20    -0.922801106189E+03    0.12221E-03   -0.10528E-03  3735   0.959E-02    0.713E-02
DAV:  21    -0.922801056959E+03    0.49230E-04   -0.15301E-04  1785   0.402E-02
   1 F= -.92280106E+03 E0= -.92280106E+03  d E =-.132919E-19
```

VASP's list of core levels for the supercell without the hole has it at -670.7637 eV. So the hole adds (-922.801) − (-747.580) + (-670.764) + 0.489 = -845.496 eV to the level's depth.

A hole in F7's 1s shell, on a 2×2×1 mesh. The settings with the hole are below, and then the last cycles without it and with it.

```
ENCUT = 450
LREAL = Auto
NBANDS = 383
ISMEAR = 0
SIGMA = 0.03
METAGGA = R2SCAN
ICORELEVEL = 2
CLNT = 1
CLN = 1
CLL = 0
CLZ = 1
NELECT = 736.0

       N       E                     dE             d eps       ncg     rms          rms(c)
DAV:   9    -0.747625493489E+03    0.10962E-03   -0.21516E-03  4230   0.120E-01    0.962E-02
DAV:  10    -0.747625404489E+03    0.89000E-04   -0.37600E-04  2805   0.658E-02
   1 F= -.74762540E+03 E0= -.74762540E+03  d E =-.247519E-13
the core state eigenenergies are
   1-  1s   -671.1559

       N       E                     dE             d eps       ncg     rms          rms(c)
DAV:  21    -0.923036438397E+03   -0.21387E-04   -0.14362E-03  3510   0.920E-02    0.635E-02
DAV:  22    -0.923036423946E+03    0.14452E-04   -0.99469E-05  1845   0.267E-02
   1 F= -.92303642E+03 E0= -.92303642E+03  d E =-.796972E-11
```

VASP's list of core levels for the supercell without the hole has it at -671.1559 eV. So the hole adds (-923.036) − (-747.625) + (-671.156) + 0.489 = -846.078 eV to the level's depth.

The hole in V2 gave nothing, since the electrons didn't settle.

| Site | Depth (eV) | Hole taken from | What it adds (eV) | Sum (eV) |
| --- | --- | --- | --- | --- |
| F1 | 667.352 | F1 | -846.079 | -178.727 |
| F2 | 666.738 | F7 | -846.078 | -179.340 |
| F3 | 666.749 | F7 | -846.078 | -179.330 |
| F4 | 667.308 | F1 | -846.079 | -178.771 |
| F5 | 666.379 | F5 | -845.496 | -179.116 |
| F6 | 666.785 | F7 | -846.078 | -179.293 |
| F7 | 666.779 | F7 | -846.078 | -179.300 |

### Shifts

The mean of F's sums in VF5, weighted by atoms, is -179.049 eV. So F1's line lies at -177.537 − (-179.049) = +1.51 eV from it. The column without the hole is the same difference of the depths alone, and the error bar is how much that changes in LAK.

| Element | Reference | Mean of its sums (eV) |
| --- | --- | --- |
| F | VF5 | -179.049 |
| V | S1 itself, for want of another | -284.523 |
| Co | S1 itself, for want of another | -501.580 |

| Line | Phase | Site | Atoms | Reference | Shift (eV) | That shell's level, without the hole (eV) | Own hole |
| --- | --- | --- | --- | --- | --- | --- | --- |
| F 1s | S1 | F1 | 1 | VF5 | +1.51 ± 0.07 | +0.88 | yes |
| F 1s | S1 | F2 | 1 | VF5 | +0.47 ± 0.02 | +0.13 | no |
| F 1s | S1 | F3 | 1 | VF5 | +0.61 ± 0.01 | +0.27 | no |
| F 1s | S1 | F4 | 1 | VF5 | +1.43 ± 0.01 | +1.09 | no |
| F 1s | S1 | F5 | 1 | VF5 | +1.41 ± 0.01 | +1.07 | no |
| F 1s | S1 | F6 | 1 | VF5 | +0.99 ± 0.01 | +0.42 | no |
| F 1s | S1 | F7 | 1 | VF5 | +0.57 ± 0.59 | +0.61 | no |
| F 1s | S1 | F8 | 1 | VF5 | +0.55 ± 0.60 | +0.58 | no |
| F 1s | S1 | F9 | 1 | VF5 | +1.27 ± 0.05 | +0.93 | no |
| F 1s | S1 | F10 | 1 | VF5 | +0.21 ± 0.02 | -0.13 | no |
| F 1s | S1 | F11 | 1 | VF5 | +1.45 ± 0.07 | +0.81 | no |
| F 1s | S1 | F12 | 1 | VF5 | -0.38 ± 0.05 | -0.24 | no |
| F 1s | S1 | F13 | 1 | VF5 | +0.60 ± 0.04 | +0.26 | no |
| F 1s | S1 | F14 | 1 | VF5 | +1.41 ± 0.01 | +1.06 | no |
| F 1s | S1 | F15 | 1 | VF5 | +1.44 ± 0.01 | +1.10 | no |
| F 1s | S1 | F16 | 1 | VF5 | +1.01 ± 0.01 | +0.43 | no |
| F 1s | S1 | F17 | 1 | VF5 | +0.54 ± 0.60 | +0.58 | no |
| F 1s | S1 | F18 | 1 | VF5 | +0.99 ± 0.01 | +0.41 | yes |
| F 1s | S1 | F19 | 1 | VF5 | +1.30 ± 0.05 | +0.96 | no |
| F 1s | S1 | F20 | 1 | VF5 | +0.20 ± 0.01 | -0.15 | no |
| F 1s | S1 | F21 | 1 | VF5 | +0.34 ± 0.01 | -0.01 | no |
| F 1s | S1 | F22 | 1 | VF5 | +0.59 ± 0.04 | +0.24 | no |
| F 1s | S1 | F23 | 1 | VF5 | +0.74 ± 0.01 | +0.40 | no |
| F 1s | S1 | F24 | 1 | VF5 | +1.41 ± 0.01 | +1.06 | no |
| F 1s | S1 | F25 | 1 | VF5 | +1.42 ± 0.01 | +1.07 | no |
| F 1s | S1 | F26 | 1 | VF5 | +0.54 ± 0.60 | +0.57 | no |
| F 1s | S1 | F27 | 1 | VF5 | +1.19 ± 0.61 | +1.22 | no |
| F 1s | S1 | F28 | 1 | VF5 | +1.15 ± 0.59 | +1.19 | no |
| F 1s | S1 | F29 | 1 | VF5 | +0.84 ± 0.03 | +0.50 | no |
| F 1s | S1 | F30 | 1 | VF5 | +0.61 ± 0.01 | +0.26 | no |
| F 1s | S1 | F31 | 1 | VF5 | +0.32 ± 0.01 | -0.02 | no |
| F 1s | S1 | F32 | 1 | VF5 | +0.76 ± 0.01 | +0.42 | no |
| F 1s | S1 | F33 | 1 | VF5 | +0.44 ± 0.03 | +0.10 | no |
| F 1s | S1 | F34 | 1 | VF5 | +1.42 ± 0.01 | +1.07 | no |
| F 1s | S1 | F35 | 1 | VF5 | +1.41 ± 0.01 | +1.07 | no |
| F 1s | S1 | F36 | 1 | VF5 | +1.13 ± 0.61 | +1.17 | no |
| F 1s | S1 | F37 | 1 | VF5 | +1.04 ± 0.01 | +0.47 | no |
| F 1s | S1 | F38 | 1 | VF5 | +1.22 ± 0.59 | +1.26 | yes |
| F 1s | S1 | F39 | 1 | VF5 | +0.85 ± 0.03 | +0.51 | yes |
| F 1s | S1 | F40 | 1 | VF5 | -0.40 ± 0.05 | -0.26 | yes |
| F 1s | VF5 | F1 | 8 | VF5 | +0.32 ± <0.01 | +0.44 | yes |
| F 1s | VF5 | F2 | 4 | VF5 | -0.29 ± <0.01 | -0.17 | no |
| F 1s | VF5 | F3 | 4 | VF5 | -0.28 ± <0.01 | -0.16 | no |
| F 1s | VF5 | F4 | 8 | VF5 | +0.28 ± 0.01 | +0.40 | no |
| F 1s | VF5 | F5 | 8 | VF5 | -0.07 ± 0.01 | -0.53 | yes |
| F 1s | VF5 | F6 | 4 | VF5 | -0.24 ± 0.01 | -0.13 | no |
| F 1s | VF5 | F7 | 4 | VF5 | -0.25 ± <0.01 | -0.13 | yes |
| V 2p | S1 | V1 | 1 | S1's own mean | +0.01 ± <0.01 | +0.01 | yes |
| V 2p | S1 | V2 | 1 | S1's own mean | -0.01 ± <0.01 | -0.01 | no |
| Co 2p | S1 | Co1 | 1 | S1's own mean | -0.41 ± 0.01 | -0.22 | no |
| Co 2p | S1 | Co2 | 1 | S1's own mean | +0.36 ± <0.01 | +0.56 | no |
| Co 2p | S1 | Co3 | 1 | S1's own mean | -0.06 ± 0.03 | -0.84 | no |
| Co 2p | S1 | Co4 | 1 | S1's own mean | -0.15 ± 0.03 | +0.04 | no |
| Co 2p | S1 | Co5 | 1 | S1's own mean | +0.36 ± <0.01 | +0.56 | no |
| Co 2p | S1 | Co6 | 1 | S1's own mean | -0.17 ± 0.03 | +0.02 | yes |
| Co 2p | S1 | Co7 | 1 | S1's own mean | +0.28 ± <0.01 | +0.47 | no |
| Co 2p | S1 | Co8 | 1 | S1's own mean | -0.06 ± 0.03 | -0.84 | yes |
| Co 2p | S1 | Co9 | 1 | S1's own mean | -0.42 ± <0.01 | -0.23 | no |
| Co 2p | S1 | Co10 | 1 | S1's own mean | +0.27 ± <0.01 | +0.47 | no |

Where a site's hole closes the gap, its crystal's correction for images is in doubt for that site and those that borrow from it, and for the element's mean by their share of its atoms. The difference between the doubts of the two that are compared is added to the ± of a shift, and for each of its two elements to that of a spacing.

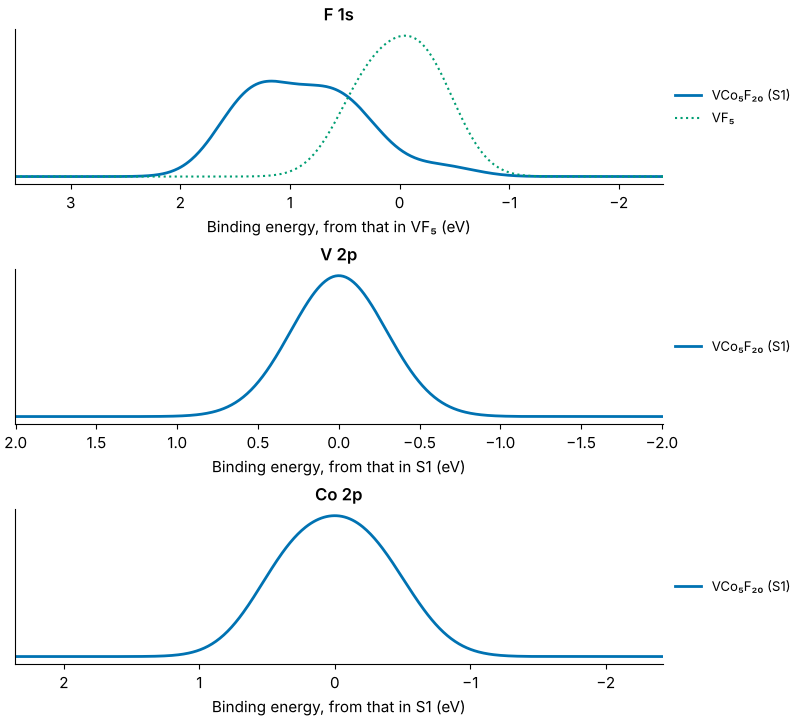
The core-level photoemission lines of VCo5F20 (S1) and of its competing phases, with a core hole, in r²SCAN+U. Each crystal's energies are counted from its own valence top, or Fermi level if it has no gap, so unless both are metals, an offset between two crystals' lines includes the difference between those zeros. Each panel's zero is the mean line of the phase that its axis names. No competing phase is drawn for V and Co. Lines are drawn 0.7 eV wide, without spin–orbit partners or satellites.

### Wall times

Each is the whole time from the start to the converged result. Like runs can differ several times over from one machine to another.

```
VASP, r²SCAN+U, core levels, VCo5F20 (S1), 52 atoms, 500 eV, 5×3×2 k-points: 42.0 min on 60 virtual CPU cores (AMD EPYC)
VASP, LAK+U, core levels, VCo5F20 (S1), 52 atoms, 500 eV, 5×3×2 k-points: 72.1 min on 60 virtual CPU cores (Intel(R) Xeon(R) Processor)
VASP, r²SCAN+U, permittivity, VCo5F20 (S1), 52 atoms, 450 eV, 5×3×2 k-points: 34.1 min on 60 virtual CPU cores (AMD EPYC)
VASP, r²SCAN+U, ground state, a hole in F1's 1s and its K edge, VCo5F20 (S1), 104 atoms, 450 eV, 2×2×2 k-points, then 1260 bands on 3×3×2: 257.4 min on 60 virtual CPU cores (Intel(R) Xeon(R) Processor)
VASP, r²SCAN+U, ground state, a hole in F18's 1s and its K edge, VCo5F20 (S1), 104 atoms, 450 eV, 2×2×2 k-points, then 1260 bands on 3×3×2: 292.7 min on 60 virtual CPU cores (AMD EPYC)
VASP, r²SCAN+U, ground state, a hole in F38's 1s and its K edge, VCo5F20 (S1), 104 atoms, 450 eV, 2×2×2 k-points, then 1260 bands on 3×3×2: 171.6 min on 60 virtual CPU cores (AMD EPYC)
VASP, r²SCAN+U, ground state, a hole in F39's 1s and its K edge, VCo5F20 (S1), 104 atoms, 450 eV, 2×2×2 k-points, then 1260 bands on 3×3×2: 366.2 min on 60 virtual CPU cores (AMD EPYC)
VASP, r²SCAN+U, ground state, a hole in F40's 1s and its K edge, VCo5F20 (S1), 104 atoms, 450 eV, 2×2×2 k-points, then 1260 bands on 3×3×2: 509.9 min on 60 virtual CPU cores (AMD EPYC)
VASP, r²SCAN+U, ground state and a hole in V1's 2p, VCo5F20 (S1), 104 atoms, 450 eV, 2×2×2 k-points: 291.5 min on 60 virtual CPU cores (AMD EPYC)
VASP, r²SCAN+U, ground state and a hole in Co6's 2p, VCo5F20 (S1), 104 atoms, 450 eV, 2×2×2 k-points: 249.3 min on 60 virtual CPU cores (Intel(R) Xeon(R) Processor)
VASP, r²SCAN+U, ground state and a hole in Co8's 2p, VCo5F20 (S1), 104 atoms, 450 eV, 2×2×2 k-points: 206.6 min on 60 virtual CPU cores (AMD EPYC)
VASP, r²SCAN, core levels, CoF3, 8 atoms, 500 eV, 8×9×8 k-points: 15.2 min on 16 virtual CPU cores (AMD EPYC)
VASP, LAK, core levels, CoF3, 8 atoms, 500 eV, 8×9×8 k-points: 15.7 min on 16 virtual CPU cores (AMD EPYC)
VASP, r²SCAN, core levels, VF5, 48 atoms, 500 eV, 5×3×2 k-points: 14.2 min on 16 virtual CPU cores (AMD EPYC)
VASP, LAK, core levels, VF5, 48 atoms, 500 eV, 5×3×2 k-points: 14.2 min on 16 virtual CPU cores (AMD EPYC)
VASP, r²SCAN, permittivity, VF5, 48 atoms, 450 eV, 4×3×2 k-points: 10.9 min on 16 virtual CPU cores (Intel(R) Xeon(R) Processor @ 2.80GHz)
VASP, r²SCAN, ground state, a hole in F1's 1s and its K edge, VF5, 96 atoms, 450 eV, 2×2×1 k-points, then 1080 bands on 3×3×2: 11.9 min on 60 virtual CPU cores (Intel(R) Xeon(R) Processor)
VASP, r²SCAN, ground state, a hole in F5's 1s and its K edge, VF5, 96 atoms, 450 eV, 2×2×1 k-points, then 1080 bands on 3×3×2: 18.6 min on 60 virtual CPU cores (AMD EPYC)
VASP, r²SCAN, ground state, a hole in F7's 1s and its K edge, VF5, 96 atoms, 450 eV, 2×2×1 k-points, then 1080 bands on 3×3×2: 14.5 min on 60 virtual CPU cores (Intel(R) Xeon(R) Processor)
```

## Valence photoemission of VCo5F20, polymorph S1

An X-ray ejects a valence electron from close to a nucleus, where its orbital is much as in the free atom. So the spectrum is the density of filled states, with each element's s, p, d and f parts weighted by that atomic shell's cross-section: I(E) = Σ (σ/s) × D(E), with s the share that is explained below. The weights fall at different rates as the photons harden, so two photon energies tell the orbitals apart.

The states are from r²SCAN+U, at a cutoff of 500 eV, on the structure that r²SCAN+rVV10 relaxed, and are repeated in LAK, a meta-GGA of another design, for an error bar. Their energies are Kohn–Sham levels, which put localised bands at too small a binding energy. Spin–orbit splitting, satellites, lifetimes and the angle of emission are left out. Spectra are broadened to 0.6 eV at half height.

A cross-section is for a whole electron, while D(E) counts only the part of each state that lies inside the atoms' spheres. So each cross-section is divided by the share of the free atom's orbital that lies inside the same sphere. That is rough where the share is small, as for a cation's empty outer shells.

Nothing bound by more than 34 eV is shown.

Polymorph S1 has the space group P1 and 52 atoms in its cell. Taken as metals: CoF3.

S1 had no gap as relaxed, with parallel spins and no U, but has one with the U used here. Density mixing didn't settle it in a trial, so its energy is minimised directly, and any cycles shown for it are those of a short restart in the usual algorithm. Spins in S1 are collinear and opposed, the lowest order that the magnetic study's r²SCAN+U in our DFT code found in this cell, with its own U and structure; in CoF3 are parallel (ferromagnetic), as relaxed, which need not be the lowest order. Other methods can rank the orders differently. The atoms of S1 stay where they were relaxed with parallel spins, and ± leaves out relaxing them again. U − J is 3.3 eV on Co (set by HSE06's moment in polymorph S9), in r²SCAN and LAK alike. The orbitals' filling isn't controlled, so a shell that can be filled in several ways need not be in the lowest, or in the same one in every run. There is no Hubbard U in CoF3, since metals and phases without spin get none, so a comparison between a phase with it and one without mixes two methods, which ± leaves out.

For reference, CoF3 and VF5 are relaxed in r²SCAN+rVV10 with no U and put through the same calculation, but for the U. They made up the lowest mixture of competing phases at 0 K in the learned potential of the structure search. DFT may favour another mixture, so a sample that split could hold other phases, with other spectra.

The cross-sections are calculated for free atoms in their ground configurations, in the Hartree–Fock–Slater model, without relativity. For each electron of a shell l they are σ = (4π²αω/3)[l R(l − 1)² + (l + 1) R(l + 1)²]/(2l + 1), with R the radial dipole integral to the continuum. Each orbital is given the cross-section of the element's outermost shell of that kind. Where the filled s or p shell beneath is in the valence too, states within 6 eV of that deep band's peak are given the deep shell's cross-section instead. A d or f part with no such shell in the valence is mostly the neighbours' tails, and gets no weight.

| Shell | Level in the free atom (eV) | Barns per electron at 1.5 keV | Barns per electron at 6 keV | Radius set for the sphere (Å) | Share inside it |
| --- | --- | --- | --- | --- | --- |
| F 2s | -35.9 | 1400 | 29.8 | 0.85 | 0.908 |
| F 2p | -17.0 | 126 | 0.679 | 0.85 | 0.846 |
| V 4s | -6.6 | 262 | 11.9 | 1.45 | 0.361 |
| V 4p | -3.5 | 66.4 | 1 | 1.45 | 0.122 |
| V 3d | -9.8 | 137 | 0.454 | 1.45 | 0.957 |
| Co 4s | -7.7 | 350 | 17.8 | 1.26 | 0.376 |
| Co 4p | -3.7 | 93.3 | 1.74 | 1.26 | 0.116 |
| Co 3d | -14.2 | 506 | 2.09 | 1.26 | 0.975 |

### VCo5F20, polymorph S1

In r²SCAN+U, on a 5×3×2 mesh, the highest filled level is at -1.6010 eV. The settings and the last cycles are below, and then, as a sample of VASP's projections, those of the highest filled band of spin up at the first k-point. The atoms are 40 F, 2 V, 10 Co, in that order.

```
ENCUT = 500
ISMEAR = 0
SIGMA = 0.03
ISPIN = 2
LDAU = True
LDAUL = -1 -1 2
LDAUU = 0.0 0.0 3.3
METAGGA = R2SCAN
LORBIT = 1
RWIGS = 0.85 1.45 1.26

       N       E                     dE             d eps       ncg     rms          rms(c)
DAV:   4    -0.407896332153E+03   -0.38075E-05   -0.31303E-05 11520   0.690E-02    0.128E-02
DAV:   5    -0.407896330423E+03    0.17306E-05   -0.20272E-05 11470   0.620E-02
   1 F= -.40789633E+03 E0= -.40789633E+03  d E =-.340854E-31  mag=    -0.0000

band   238 # energy   -1.66594990 # occ.  1.00000000
ion      s     py     pz     px    dxy    dyz    dz2    dxz  x2-y2  fy3x2   fxyz   fyz2    fz3   fxz2   fzx2    fx3    tot
    1  0.000  0.003  0.002  0.001  0.000  0.000  0.000  0.000  0.000  0.000  0.000  0.000  0.000  0.000  0.000  0.000  0.005
    2  0.000  0.000  0.003  0.000  0.000  0.000  0.000  0.000  0.000  0.000  0.000  0.000  0.000  0.000  0.000  0.000  0.004
    3  0.000  0.000  0.000  0.027  0.000  0.000  0.000  0.000  0.000  0.000  0.000  0.000  0.000  0.000  0.000  0.000  0.028
    4  0.000  0.000  0.000  0.000  0.000  0.000  0.000  0.000  0.000  0.000  0.000  0.000  0.000  0.000  0.000  0.000  0.000
    5  0.000  0.000  0.000  0.000  0.000  0.000  0.000  0.000  0.000  0.000  0.000  0.000  0.000  0.000  0.000  0.000  0.000
    6  0.000  0.000  0.000  0.000  0.000  0.000  0.000  0.000  0.000  0.000  0.000  0.000  0.000  0.000  0.000  0.000  0.000
    7  0.000  0.000  0.000  0.000  0.000  0.000  0.000  0.000  0.000  0.000  0.000  0.000  0.000  0.000  0.000  0.000  0.000
    8  0.000  0.000  0.000  0.000  0.000  0.000  0.000  0.000  0.000  0.000  0.000  0.000  0.000  0.000  0.000  0.000  0.000
    9  0.000  0.000  0.001  0.000  0.000  0.000  0.000  0.000  0.000  0.000  0.000  0.000  0.000  0.000  0.000  0.000  0.001
   10  0.000  0.128  0.004  0.002  0.000  0.000  0.000  0.000  0.000  0.000  0.000  0.000  0.000  0.000  0.000  0.000  0.134
   11  0.000  0.000  0.000  0.000  0.000  0.000  0.000  0.000  0.000  0.000  0.000  0.000  0.000  0.000  0.000  0.000  0.000
   12  0.000  0.002  0.002  0.001  0.000  0.000  0.000  0.000  0.000  0.000  0.000  0.000  0.000  0.000  0.000  0.000  0.005
   13  0.000  0.000  0.001  0.000  0.000  0.000  0.000  0.000  0.000  0.000  0.000  0.000  0.000  0.000  0.000  0.000  0.002
   14  0.000  0.000  0.000  0.000  0.000  0.000  0.000  0.000  0.000  0.000  0.000  0.000  0.000  0.000  0.000  0.000  0.000
   15  0.000  0.000  0.000  0.000  0.000  0.000  0.000  0.000  0.000  0.000  0.000  0.000  0.000  0.000  0.000  0.000  0.000
   16  0.000  0.000  0.000  0.000  0.000  0.000  0.000  0.000  0.000  0.000  0.000  0.000  0.000  0.000  0.000  0.000  0.000
   17  0.000  0.000  0.000  0.000  0.000  0.000  0.000  0.000  0.000  0.000  0.000  0.000  0.000  0.000  0.000  0.000  0.000
   18  0.000  0.000  0.000  0.000  0.000  0.000  0.000  0.000  0.000  0.000  0.000  0.000  0.000  0.000  0.000  0.000  0.000
   19  0.000  0.000  0.000  0.000  0.000  0.000  0.000  0.000  0.000  0.000  0.000  0.000  0.000  0.000  0.000  0.000  0.000
   20  0.000  0.037  0.015  0.083  0.000  0.000  0.000  0.000  0.000  0.000  0.000  0.000  0.000  0.000  0.000  0.000  0.135
   21  0.000  0.000  0.002  0.000  0.000  0.000  0.000  0.000  0.000  0.000  0.000  0.000  0.000  0.000  0.000  0.000  0.002
   22  0.000  0.000  0.001  0.004  0.000  0.000  0.000  0.000  0.000  0.000  0.000  0.000  0.000  0.000  0.000  0.000  0.005
   23  0.000  0.004  0.015  0.003  0.000  0.000  0.000  0.000  0.000  0.000  0.000  0.000  0.000  0.000  0.000  0.000  0.022
   24  0.000  0.000  0.000  0.000  0.000  0.000  0.000  0.000  0.000  0.000  0.000  0.000  0.000  0.000  0.000  0.000  0.000
   25  0.000  0.000  0.000  0.000  0.000  0.000  0.000  0.000  0.000  0.000  0.000  0.000  0.000  0.000  0.000  0.000  0.000
   26  0.000  0.000  0.000  0.000  0.000  0.000  0.000  0.000  0.000  0.000  0.000  0.000  0.000  0.000  0.000  0.000  0.000
   27  0.000  0.000  0.000  0.000  0.000  0.000  0.000  0.000  0.000  0.000  0.000  0.000  0.000  0.000  0.000  0.000  0.000
   28  0.000  0.000  0.000  0.000  0.000  0.000  0.000  0.000  0.000  0.000  0.000  0.000  0.000  0.000  0.000  0.000  0.000
   29  0.000  0.000  0.000  0.000  0.000  0.000  0.000  0.000  0.000  0.000  0.000  0.000  0.000  0.000  0.000  0.000  0.000
   30  0.000  0.007  0.000  0.004  0.000  0.000  0.000  0.000  0.000  0.000  0.000  0.000  0.000  0.000  0.000  0.000  0.012
   31  0.000  0.000  0.000  0.000  0.000  0.000  0.000  0.000  0.000  0.000  0.000  0.000  0.000  0.000  0.000  0.000  0.001
   32  0.000  0.006  0.000  0.005  0.000  0.000  0.000  0.000  0.000  0.000  0.000  0.000  0.000  0.000  0.000  0.000  0.011
   33  0.000  0.000  0.001  0.000  0.000  0.000  0.000  0.000  0.000  0.000  0.000  0.000  0.000  0.000  0.000  0.000  0.001
   34  0.000  0.000  0.000  0.000  0.000  0.000  0.000  0.000  0.000  0.000  0.000  0.000  0.000  0.000  0.000  0.000  0.000
   35  0.000  0.000  0.000  0.000  0.000  0.000  0.000  0.000  0.000  0.000  0.000  0.000  0.000  0.000  0.000  0.000  0.000
   36  0.000  0.000  0.001  0.000  0.000  0.000  0.000  0.000  0.000  0.000  0.000  0.000  0.000  0.000  0.000  0.000  0.001
   37  0.000  0.000  0.000  0.000  0.000  0.000  0.000  0.000  0.000  0.000  0.000  0.000  0.000  0.000  0.000  0.000  0.000
   38  0.000  0.000  0.000  0.000  0.000  0.000  0.000  0.000  0.000  0.000  0.000  0.000  0.000  0.000  0.000  0.000  0.000
   39  0.000  0.000  0.000  0.000  0.000  0.000  0.000  0.000  0.000  0.000  0.000  0.000  0.000  0.000  0.000  0.000  0.000
   40  0.000  0.005  0.006  0.003  0.000  0.000  0.000  0.000  0.000  0.000  0.000  0.000  0.000  0.000  0.000  0.000  0.013
   41  0.000  0.000  0.000  0.000  0.000  0.000  0.000  0.000  0.000  0.000  0.000  0.000  0.000  0.000  0.000  0.000  0.000
   42  0.000  0.000  0.000  0.000  0.000  0.000  0.000  0.000  0.000  0.000  0.000  0.000  0.000  0.000  0.000  0.000  0.000
   43  0.000  0.000  0.000  0.000  0.000  0.000  0.000  0.001  0.000  0.000  0.000  0.000  0.000  0.000  0.000  0.000  0.001
   44  0.000  0.000  0.000  0.000  0.000  0.000  0.000  0.000  0.000  0.000  0.000  0.000  0.000  0.000  0.000  0.000  0.000
   45  0.000  0.000  0.000  0.000  0.134  0.083  0.014  0.009  0.202  0.000  0.000  0.000  0.000  0.000  0.000  0.000  0.443
   46  0.000  0.000  0.000  0.000  0.000  0.000  0.001  0.000  0.000  0.000  0.000  0.000  0.000  0.000  0.000  0.000  0.001
   47  0.000  0.000  0.000  0.000  0.000  0.000  0.000  0.000  0.000  0.000  0.000  0.000  0.000  0.000  0.000  0.000  0.000
   48  0.000  0.000  0.000  0.000  0.000  0.001  0.002  0.001  0.001  0.000  0.000  0.000  0.000  0.000  0.000  0.000  0.005
   49  0.000  0.000  0.000  0.000  0.000  0.000  0.000  0.000  0.000  0.000  0.000  0.000  0.000  0.000  0.000  0.000  0.000
   50  0.000  0.000  0.000  0.001  0.055  0.003  0.001  0.003  0.002  0.000  0.000  0.000  0.000  0.000  0.000  0.001  0.067
   51  0.000  0.000  0.000  0.000  0.001  0.000  0.002  0.000  0.003  0.000  0.000  0.000  0.000  0.000  0.000  0.000  0.007
   52  0.000  0.000  0.000  0.000  0.000  0.000  0.000  0.000  0.000  0.000  0.000  0.000  0.000  0.000  0.000  0.000  0.000
tot    0.002  0.193  0.057  0.135  0.191  0.088  0.020  0.014  0.207  0.000  0.000  0.000  0.000  0.001  0.000  0.001  0.909
```

In LAK+U, on a 5×3×2 mesh, the highest filled level is at -1.5190 eV. The settings and the last cycles are below, and then, as a sample of VASP's projections, those of the highest filled band of spin up at the first k-point. The atoms are 40 F, 2 V, 10 Co, in that order.

```
ENCUT = 500
ISMEAR = 0
SIGMA = 0.03
ISPIN = 2
LDAU = True
LDAUL = -1 -1 2
LDAUU = 0.0 0.0 3.3
METAGGA = LAK
LORBIT = 1
RWIGS = 0.85 1.45 1.26

       N       E                     dE             d eps       ncg     rms          rms(c)
DAV:   4    -0.132321478807E+03    0.82210E-05   -0.27935E-05 11520   0.707E-02    0.131E-02
DAV:   5    -0.132321480398E+03   -0.15914E-05   -0.17816E-05 11490   0.689E-02
   1 F= -.13232148E+03 E0= -.13232148E+03  d E =-.322610E-42  mag=    -0.0000

band   238 # energy   -1.58732254 # occ.  1.00000000
ion      s     py     pz     px    dxy    dyz    dz2    dxz  x2-y2  fy3x2   fxyz   fyz2    fz3   fxz2   fzx2    fx3    tot
    1  0.000  0.002  0.002  0.000  0.000  0.000  0.000  0.000  0.000  0.000  0.000  0.000  0.000  0.000  0.000  0.000  0.005
    2  0.000  0.000  0.003  0.000  0.000  0.000  0.000  0.000  0.000  0.000  0.000  0.000  0.000  0.000  0.000  0.000  0.003
    3  0.000  0.000  0.000  0.030  0.000  0.000  0.000  0.000  0.000  0.000  0.000  0.000  0.000  0.000  0.000  0.000  0.031
    4  0.000  0.000  0.000  0.000  0.000  0.000  0.000  0.000  0.000  0.000  0.000  0.000  0.000  0.000  0.000  0.000  0.000
    5  0.000  0.000  0.000  0.000  0.000  0.000  0.000  0.000  0.000  0.000  0.000  0.000  0.000  0.000  0.000  0.000  0.000
    6  0.000  0.000  0.000  0.000  0.000  0.000  0.000  0.000  0.000  0.000  0.000  0.000  0.000  0.000  0.000  0.000  0.000
    7  0.000  0.000  0.000  0.000  0.000  0.000  0.000  0.000  0.000  0.000  0.000  0.000  0.000  0.000  0.000  0.000  0.000
    8  0.000  0.000  0.000  0.000  0.000  0.000  0.000  0.000  0.000  0.000  0.000  0.000  0.000  0.000  0.000  0.000  0.000
    9  0.000  0.000  0.000  0.000  0.000  0.000  0.000  0.000  0.000  0.000  0.000  0.000  0.000  0.000  0.000  0.000  0.001
   10  0.000  0.115  0.006  0.002  0.000  0.000  0.000  0.000  0.000  0.000  0.000  0.000  0.000  0.000  0.000  0.000  0.123
   11  0.000  0.000  0.000  0.000  0.000  0.000  0.000  0.000  0.000  0.000  0.000  0.000  0.000  0.000  0.000  0.000  0.000
   12  0.000  0.004  0.002  0.000  0.000  0.000  0.000  0.000  0.000  0.000  0.000  0.000  0.000  0.000  0.000  0.000  0.006
   13  0.000  0.000  0.001  0.000  0.000  0.000  0.000  0.000  0.000  0.000  0.000  0.000  0.000  0.000  0.000  0.000  0.002
   14  0.000  0.000  0.000  0.000  0.000  0.000  0.000  0.000  0.000  0.000  0.000  0.000  0.000  0.000  0.000  0.000  0.000
   15  0.000  0.000  0.000  0.000  0.000  0.000  0.000  0.000  0.000  0.000  0.000  0.000  0.000  0.000  0.000  0.000  0.000
   16  0.000  0.000  0.000  0.000  0.000  0.000  0.000  0.000  0.000  0.000  0.000  0.000  0.000  0.000  0.000  0.000  0.000
   17  0.000  0.000  0.000  0.000  0.000  0.000  0.000  0.000  0.000  0.000  0.000  0.000  0.000  0.000  0.000  0.000  0.000
   18  0.000  0.000  0.000  0.000  0.000  0.000  0.000  0.000  0.000  0.000  0.000  0.000  0.000  0.000  0.000  0.000  0.000
   19  0.000  0.000  0.000  0.000  0.000  0.000  0.000  0.000  0.000  0.000  0.000  0.000  0.000  0.000  0.000  0.000  0.000
   20  0.000  0.037  0.014  0.077  0.000  0.000  0.000  0.000  0.000  0.000  0.000  0.000  0.000  0.000  0.000  0.000  0.128
   21  0.000  0.000  0.001  0.000  0.000  0.000  0.000  0.000  0.000  0.000  0.000  0.000  0.000  0.000  0.000  0.000  0.001
   22  0.000  0.000  0.001  0.002  0.000  0.000  0.000  0.000  0.000  0.000  0.000  0.000  0.000  0.000  0.000  0.000  0.003
   23  0.000  0.003  0.011  0.002  0.000  0.000  0.000  0.000  0.000  0.000  0.000  0.000  0.000  0.000  0.000  0.000  0.016
   24  0.000  0.000  0.000  0.000  0.000  0.000  0.000  0.000  0.000  0.000  0.000  0.000  0.000  0.000  0.000  0.000  0.000
   25  0.000  0.000  0.000  0.000  0.000  0.000  0.000  0.000  0.000  0.000  0.000  0.000  0.000  0.000  0.000  0.000  0.000
   26  0.000  0.000  0.000  0.000  0.000  0.000  0.000  0.000  0.000  0.000  0.000  0.000  0.000  0.000  0.000  0.000  0.000
   27  0.000  0.000  0.000  0.000  0.000  0.000  0.000  0.000  0.000  0.000  0.000  0.000  0.000  0.000  0.000  0.000  0.000
   28  0.000  0.000  0.000  0.000  0.000  0.000  0.000  0.000  0.000  0.000  0.000  0.000  0.000  0.000  0.000  0.000  0.000
   29  0.000  0.000  0.000  0.000  0.000  0.000  0.000  0.000  0.000  0.000  0.000  0.000  0.000  0.000  0.000  0.000  0.000
   30  0.000  0.005  0.000  0.003  0.000  0.000  0.000  0.000  0.000  0.000  0.000  0.000  0.000  0.000  0.000  0.000  0.009
   31  0.000  0.000  0.000  0.000  0.000  0.000  0.000  0.000  0.000  0.000  0.000  0.000  0.000  0.000  0.000  0.000  0.001
   32  0.000  0.007  0.000  0.005  0.000  0.000  0.000  0.000  0.000  0.000  0.000  0.000  0.000  0.000  0.000  0.000  0.013
   33  0.000  0.000  0.001  0.000  0.000  0.000  0.000  0.000  0.000  0.000  0.000  0.000  0.000  0.000  0.000  0.000  0.001
   34  0.000  0.000  0.000  0.000  0.000  0.000  0.000  0.000  0.000  0.000  0.000  0.000  0.000  0.000  0.000  0.000  0.000
   35  0.000  0.000  0.000  0.000  0.000  0.000  0.000  0.000  0.000  0.000  0.000  0.000  0.000  0.000  0.000  0.000  0.000
   36  0.000  0.000  0.001  0.000  0.000  0.000  0.000  0.000  0.000  0.000  0.000  0.000  0.000  0.000  0.000  0.000  0.001
   37  0.000  0.000  0.000  0.000  0.000  0.000  0.000  0.000  0.000  0.000  0.000  0.000  0.000  0.000  0.000  0.000  0.000
   38  0.000  0.000  0.000  0.000  0.000  0.000  0.000  0.000  0.000  0.000  0.000  0.000  0.000  0.000  0.000  0.000  0.000
   39  0.000  0.000  0.000  0.000  0.000  0.000  0.000  0.000  0.000  0.000  0.000  0.000  0.000  0.000  0.000  0.000  0.000
   40  0.000  0.004  0.005  0.003  0.000  0.000  0.000  0.000  0.000  0.000  0.000  0.000  0.000  0.000  0.000  0.000  0.012
   41  0.000  0.000  0.000  0.000  0.000  0.000  0.000  0.000  0.000  0.000  0.000  0.000  0.000  0.000  0.000  0.000  0.000
   42  0.000  0.000  0.000  0.000  0.000  0.000  0.000  0.000  0.000  0.000  0.000  0.000  0.000  0.000  0.000  0.000  0.000
   43  0.000  0.000  0.000  0.000  0.000  0.000  0.000  0.001  0.000  0.000  0.000  0.000  0.000  0.000  0.000  0.000  0.001
   44  0.000  0.000  0.000  0.000  0.000  0.000  0.000  0.000  0.000  0.000  0.000  0.000  0.000  0.000  0.000  0.000  0.000
   45  0.000  0.000  0.000  0.000  0.145  0.092  0.017  0.010  0.229  0.000  0.000  0.000  0.000  0.000  0.000  0.000  0.494
   46  0.000  0.000  0.000  0.000  0.000  0.000  0.001  0.000  0.000  0.000  0.000  0.000  0.000  0.000  0.000  0.000  0.001
   47  0.000  0.000  0.000  0.000  0.000  0.000  0.000  0.000  0.000  0.000  0.000  0.000  0.000  0.000  0.000  0.000  0.000
   48  0.000  0.000  0.000  0.000  0.000  0.001  0.001  0.000  0.000  0.000  0.000  0.000  0.000  0.000  0.000  0.000  0.003
   49  0.000  0.000  0.000  0.000  0.000  0.000  0.000  0.000  0.000  0.000  0.000  0.000  0.000  0.000  0.000  0.000  0.000
   50  0.000  0.000  0.000  0.001  0.042  0.002  0.000  0.002  0.001  0.000  0.000  0.000  0.000  0.000  0.000  0.001  0.051
   51  0.000  0.000  0.000  0.000  0.000  0.000  0.001  0.000  0.002  0.000  0.000  0.000  0.000  0.000  0.000  0.000  0.004
   52  0.000  0.000  0.000  0.000  0.000  0.000  0.000  0.000  0.000  0.000  0.000  0.000  0.000  0.000  0.000  0.000  0.000
tot    0.001  0.179  0.050  0.127  0.188  0.095  0.020  0.014  0.233  0.000  0.000  0.000  0.000  0.001  0.000  0.001  0.911
```

The filled states of r²SCAN+U, per eV and atom, summed from VASP's projections with a Gaussian of standard deviation 0.15 eV, and the two spectra in barns per eV and atom, are below. Rows with next to no filled states are left out.

| Binding energy (eV) | F s | F p | V s | V p | V d | V f | Co s | Co p | Co d | Co f | At 1.5 keV | At 6 keV |
| --- | --- | --- | --- | --- | --- | --- | --- | --- | --- | --- | --- | --- |
| -0.4 | 0.000 | 0.001 | 0.000 | 0.000 | 0.000 | 0.000 | 0.000 | 0.000 | 0.001 | 0.000 | 5.76 | 0.027 |
| -0.2 | 0.000 | 0.014 | 0.000 | 0.000 | 0.000 | 0.000 | 0.000 | 0.000 | 0.016 | 0.000 | 19.3 | 0.0924 |
| 0.0 | 0.000 | 0.060 | 0.000 | 0.000 | 0.000 | 0.000 | 0.000 | 0.001 | 0.063 | 0.000 | 42.6 | 0.21 |
| 0.2 | 0.000 | 0.133 | 0.000 | 0.000 | 0.000 | 0.000 | 0.000 | 0.002 | 0.095 | 0.001 | 69.6 | 0.355 |
| 0.4 | 0.000 | 0.242 | 0.000 | 0.000 | 0.000 | 0.000 | 0.001 | 0.002 | 0.109 | 0.002 | 97.6 | 0.513 |
| 0.6 | 0.001 | 0.399 | 0.000 | 0.000 | 0.000 | 0.000 | 0.001 | 0.002 | 0.111 | 0.003 | 132 | 0.704 |
| 0.8 | 0.001 | 0.695 | 0.000 | 0.000 | 0.001 | 0.001 | 0.001 | 0.003 | 0.137 | 0.004 | 172 | 0.935 |
| 1.0 | 0.001 | 0.950 | 0.000 | 0.001 | 0.003 | 0.003 | 0.001 | 0.004 | 0.140 | 0.005 | 206 | 1.14 |
| 1.2 | 0.001 | 1.037 | 0.000 | 0.001 | 0.003 | 0.006 | 0.001 | 0.005 | 0.123 | 0.005 | 222 | 1.26 |
| 1.4 | 0.002 | 1.062 | 0.000 | 0.003 | 0.002 | 0.014 | 0.002 | 0.005 | 0.121 | 0.005 | 227 | 1.34 |
| 1.6 | 0.002 | 1.046 | 0.000 | 0.005 | 0.002 | 0.020 | 0.002 | 0.006 | 0.113 | 0.005 | 225 | 1.38 |
| 1.8 | 0.003 | 0.993 | 0.000 | 0.005 | 0.002 | 0.017 | 0.003 | 0.008 | 0.110 | 0.005 | 219 | 1.4 |
| 2.0 | 0.003 | 0.910 | 0.000 | 0.004 | 0.002 | 0.012 | 0.003 | 0.009 | 0.112 | 0.005 | 210 | 1.41 |
| 2.2 | 0.004 | 0.784 | 0.000 | 0.005 | 0.003 | 0.007 | 0.004 | 0.011 | 0.116 | 0.005 | 201 | 1.43 |
| 2.4 | 0.005 | 0.704 | 0.000 | 0.011 | 0.004 | 0.004 | 0.004 | 0.012 | 0.117 | 0.004 | 196 | 1.47 |
| 2.6 | 0.005 | 0.683 | 0.001 | 0.018 | 0.004 | 0.003 | 0.004 | 0.013 | 0.120 | 0.004 | 192 | 1.51 |
| 2.8 | 0.005 | 0.586 | 0.001 | 0.016 | 0.003 | 0.002 | 0.004 | 0.013 | 0.120 | 0.003 | 187 | 1.53 |
| 3.0 | 0.005 | 0.546 | 0.006 | 0.015 | 0.005 | 0.003 | 0.004 | 0.015 | 0.128 | 0.003 | 185 | 1.6 |
| 3.2 | 0.005 | 0.553 | 0.010 | 0.016 | 0.010 | 0.005 | 0.004 | 0.016 | 0.126 | 0.003 | 183 | 1.64 |
| 3.4 | 0.004 | 0.512 | 0.007 | 0.011 | 0.019 | 0.003 | 0.004 | 0.017 | 0.118 | 0.003 | 181 | 1.62 |
| 3.6 | 0.003 | 0.544 | 0.006 | 0.008 | 0.043 | 0.002 | 0.004 | 0.020 | 0.118 | 0.003 | 183 | 1.63 |
| 3.8 | 0.004 | 0.582 | 0.007 | 0.007 | 0.083 | 0.002 | 0.006 | 0.020 | 0.110 | 0.002 | 186 | 1.69 |
| 4.0 | 0.004 | 0.550 | 0.007 | 0.004 | 0.087 | 0.002 | 0.008 | 0.020 | 0.113 | 0.002 | 179 | 1.73 |
| 4.2 | 0.004 | 0.408 | 0.008 | 0.003 | 0.053 | 0.001 | 0.009 | 0.019 | 0.107 | 0.002 | 165 | 1.73 |
| 4.4 | 0.004 | 0.349 | 0.006 | 0.002 | 0.046 | 0.000 | 0.013 | 0.019 | 0.090 | 0.002 | 152 | 1.73 |
| 4.6 | 0.004 | 0.354 | 0.003 | 0.001 | 0.056 | 0.000 | 0.015 | 0.021 | 0.092 | 0.002 | 150 | 1.75 |
| 4.8 | 0.004 | 0.364 | 0.002 | 0.000 | 0.067 | 0.000 | 0.017 | 0.019 | 0.117 | 0.002 | 148 | 1.75 |
| 5.0 | 0.002 | 0.258 | 0.001 | 0.000 | 0.034 | 0.000 | 0.020 | 0.012 | 0.114 | 0.001 | 138 | 1.68 |
| 5.2 | 0.002 | 0.185 | 0.001 | 0.000 | 0.009 | 0.000 | 0.021 | 0.007 | 0.125 | 0.001 | 124 | 1.52 |
| 5.4 | 0.001 | 0.124 | 0.000 | 0.000 | 0.004 | 0.000 | 0.014 | 0.004 | 0.143 | 0.000 | 112 | 1.31 |
| 5.6 | 0.001 | 0.093 | 0.000 | 0.000 | 0.003 | 0.000 | 0.013 | 0.003 | 0.109 | 0.000 | 110 | 1.24 |
| 5.8 | 0.001 | 0.122 | 0.000 | 0.000 | 0.004 | 0.000 | 0.020 | 0.003 | 0.180 | 0.000 | 119 | 1.26 |
| 6.0 | 0.001 | 0.094 | 0.000 | 0.000 | 0.002 | 0.000 | 0.014 | 0.002 | 0.185 | 0.000 | 127 | 1.13 |
| 6.2 | 0.001 | 0.051 | 0.000 | 0.000 | 0.001 | 0.000 | 0.004 | 0.001 | 0.203 | 0.000 | 138 | 0.923 |
| 6.4 | 0.002 | 0.055 | 0.000 | 0.000 | 0.000 | 0.000 | 0.001 | 0.001 | 0.309 | 0.000 | 154 | 0.827 |
| 6.6 | 0.002 | 0.054 | 0.000 | 0.000 | 0.000 | 0.000 | 0.001 | 0.001 | 0.283 | 0.000 | 170 | 0.835 |
| 6.8 | 0.001 | 0.054 | 0.000 | 0.000 | 0.000 | 0.000 | 0.001 | 0.001 | 0.312 | 0.000 | 196 | 0.932 |
| 7.0 | 0.001 | 0.073 | 0.000 | 0.000 | 0.001 | 0.000 | 0.002 | 0.001 | 0.480 | 0.000 | 221 | 1.05 |
| 7.2 | 0.002 | 0.085 | 0.000 | 0.000 | 0.001 | 0.000 | 0.002 | 0.001 | 0.435 | 0.000 | 201 | 0.98 |
| 7.4 | 0.001 | 0.055 | 0.000 | 0.000 | 0.001 | 0.000 | 0.002 | 0.001 | 0.199 | 0.000 | 136 | 0.69 |
| 7.6 | 0.001 | 0.023 | 0.000 | 0.000 | 0.000 | 0.000 | 0.001 | 0.000 | 0.074 | 0.000 | 80.9 | 0.434 |
| 7.8 | 0.001 | 0.034 | 0.000 | 0.000 | 0.000 | 0.000 | 0.001 | 0.001 | 0.106 | 0.000 | 61.8 | 0.347 |
| 8.0 | 0.001 | 0.038 | 0.000 | 0.000 | 0.000 | 0.000 | 0.001 | 0.001 | 0.117 | 0.000 | 50.2 | 0.289 |
| 8.2 | 0.000 | 0.009 | 0.000 | 0.000 | 0.000 | 0.000 | 0.000 | 0.000 | 0.028 | 0.000 | 27.9 | 0.163 |
| 8.4 | 0.000 | 0.000 | 0.000 | 0.000 | 0.000 | 0.000 | 0.000 | 0.000 | 0.001 | 0.000 | 8.99 | 0.0534 |
| 20.6 | 0.007 | 0.000 | 0.000 | 0.000 | 0.000 | 0.000 | 0.000 | 0.000 | 0.000 | 0.000 | 32.7 | 0.695 |
| 20.8 | 0.055 | 0.000 | 0.000 | 0.000 | 0.000 | 0.000 | 0.001 | 0.001 | 0.001 | 0.000 | 69.2 | 1.47 |
| 21.0 | 0.077 | 0.001 | 0.000 | 0.000 | 0.000 | 0.000 | 0.001 | 0.002 | 0.002 | 0.001 | 91.5 | 1.94 |
| 21.2 | 0.023 | 0.000 | 0.000 | 0.000 | 0.000 | 0.000 | 0.000 | 0.000 | 0.001 | 0.000 | 139 | 2.94 |
| 21.4 | 0.101 | 0.000 | 0.000 | 0.003 | 0.000 | 0.001 | 0.000 | 0.001 | 0.002 | 0.000 | 341 | 7.21 |
| 21.6 | 0.490 | 0.001 | 0.000 | 0.013 | 0.001 | 0.006 | 0.001 | 0.005 | 0.007 | 0.002 | 708 | 15 |
| 21.8 | 0.744 | 0.002 | 0.000 | 0.012 | 0.002 | 0.006 | 0.003 | 0.009 | 0.011 | 0.003 | 1040 | 22.1 |
| 22.0 | 0.822 | 0.002 | 0.001 | 0.008 | 0.008 | 0.005 | 0.003 | 0.009 | 0.010 | 0.003 | 1210 | 25.6 |
| 22.2 | 0.808 | 0.002 | 0.002 | 0.013 | 0.022 | 0.007 | 0.003 | 0.007 | 0.007 | 0.002 | 1230 | 26 |
| 22.4 | 0.711 | 0.003 | 0.002 | 0.014 | 0.029 | 0.005 | 0.004 | 0.005 | 0.006 | 0.001 | 1180 | 25.2 |
| 22.6 | 0.740 | 0.002 | 0.008 | 0.007 | 0.015 | 0.003 | 0.004 | 0.007 | 0.008 | 0.002 | 1160 | 24.6 |
| 22.8 | 0.788 | 0.002 | 0.014 | 0.002 | 0.003 | 0.003 | 0.004 | 0.010 | 0.010 | 0.003 | 1050 | 22.5 |
| 23.0 | 0.488 | 0.001 | 0.005 | 0.000 | 0.000 | 0.001 | 0.006 | 0.006 | 0.005 | 0.002 | 792 | 17 |
| 23.2 | 0.274 | 0.001 | 0.001 | 0.000 | 0.000 | 0.000 | 0.006 | 0.003 | 0.003 | 0.001 | 488 | 10.5 |
| 23.4 | 0.134 | 0.000 | 0.000 | 0.000 | 0.000 | 0.000 | 0.004 | 0.001 | 0.001 | 0.000 | 253 | 5.47 |
| 23.6 | 0.035 | 0.000 | 0.000 | 0.000 | 0.000 | 0.000 | 0.001 | 0.000 | 0.000 | 0.000 | 104 | 2.25 |
| 23.8 | 0.003 | 0.000 | 0.000 | 0.000 | 0.000 | 0.000 | 0.000 | 0.000 | 0.000 | 0.000 | 30.1 | 0.655 |

The peaks at 1.5 keV are below. A peak's place in LAK is the energy that has the same share of the electrons above it.

| Phase | Binding energy (eV) | In LAK (eV) | Height (b/eV per atom) | Made of |
| --- | --- | --- | --- | --- |
| S1 | 1.4 ± 0.1 | 1.5 | 227 | F p 68%, Co d 27% |
| S1 | 7.0 ± 0.3 | 7.3 | 221 | Co d 93% |
| S1 | 22.1 ± 0.7 | 22.8 | 1230 | F s 98% |

### CoF3, a competing phase

In r²SCAN, on a 9×11×9 mesh, the Fermi level is at 0.8055 eV. The settings and the last cycles are below, and then, as a sample of VASP's projections, those of the highest filled band of spin up at the first k-point. The atoms are 6 F, 2 Co, in that order.

```
ENCUT = 500
ISMEAR = 0
SIGMA = 0.1
ISPIN = 2
METAGGA = R2SCAN
LORBIT = 1
RWIGS = 0.85 1.26

       N       E                     dE             d eps       ncg     rms          rms(c)
DAV:  18    -0.640895143832E+02    0.11988E-04   -0.16685E-04150352   0.719E-01    0.153E-02
DAV:  19    -0.640895087538E+02    0.56294E-05   -0.10436E-05 67216   0.177E-01
   1 F= -.64089509E+02 E0= -.64087229E+02  d E =-.455871E-02  mag=     7.9999

band    42 # energy    0.36961910 # occ.  1.00000000
ion      s     py     pz     px    dxy    dyz    dz2    dxz  x2-y2  fy3x2   fxyz   fyz2    fz3   fxz2   fzx2    fx3    tot
    1  0.000  0.021  0.051  0.065  0.000  0.000  0.000  0.000  0.000  0.000  0.000  0.000  0.000  0.000  0.000  0.000  0.137
    2  0.000  0.001  0.001  0.000  0.000  0.000  0.000  0.000  0.000  0.000  0.000  0.000  0.000  0.000  0.000  0.000  0.002
    3  0.000  0.015  0.039  0.050  0.000  0.000  0.000  0.000  0.000  0.000  0.000  0.000  0.000  0.000  0.000  0.000  0.105
    4  0.000  0.021  0.051  0.065  0.000  0.000  0.000  0.000  0.000  0.000  0.000  0.000  0.000  0.000  0.000  0.000  0.137
    5  0.000  0.001  0.001  0.000  0.000  0.000  0.000  0.000  0.000  0.000  0.000  0.000  0.000  0.000  0.000  0.000  0.002
    6  0.000  0.015  0.039  0.050  0.000  0.000  0.000  0.000  0.000  0.000  0.000  0.000  0.000  0.000  0.000  0.000  0.105
    7  0.000  0.000  0.000  0.000  0.008  0.027  0.000  0.121  0.068  0.000  0.000  0.000  0.000  0.000  0.000  0.000  0.225
    8  0.000  0.000  0.000  0.000  0.022  0.058  0.000  0.090  0.054  0.000  0.000  0.000  0.000  0.000  0.000  0.000  0.225
tot    0.000  0.075  0.183  0.230  0.031  0.085  0.000  0.212  0.122  0.000  0.000  0.000  0.000  0.000  0.000  0.000  0.938
```

In LAK, on a 9×11×9 mesh, the Fermi level is at 1.2731 eV. The settings and the last cycles are below, and then, as a sample of VASP's projections, those of the highest filled band of spin up at the first k-point. The atoms are 6 F, 2 Co, in that order.

```
ENCUT = 500
ISMEAR = 0
SIGMA = 0.1
ISPIN = 2
METAGGA = LAK
LORBIT = 1
RWIGS = 0.85 1.26

       N       E                     dE             d eps       ncg     rms          rms(c)
DAV:  23    -0.171840487288E+02   -0.34272E-04   -0.71320E-05 88968   0.185E-01    0.778E-03
DAV:  24    -0.171840550635E+02   -0.63347E-05   -0.48007E-06 61736   0.655E-02
   1 F= -.17184055E+02 E0= -.17168289E+02  d E =-.315315E-01  mag=     8.0000

band    42 # energy    0.32898296 # occ.  1.00000000
ion      s     py     pz     px    dxy    dyz    dz2    dxz  x2-y2  fy3x2   fxyz   fyz2    fz3   fxz2   fzx2    fx3    tot
    1  0.000  0.014  0.043  0.052  0.000  0.000  0.000  0.000  0.000  0.000  0.000  0.000  0.000  0.000  0.000  0.000  0.110
    2  0.000  0.001  0.001  0.000  0.000  0.000  0.000  0.000  0.000  0.000  0.000  0.000  0.000  0.000  0.000  0.000  0.002
    3  0.000  0.019  0.053  0.064  0.000  0.000  0.000  0.000  0.000  0.000  0.000  0.000  0.000  0.000  0.000  0.000  0.137
    4  0.000  0.014  0.043  0.052  0.000  0.000  0.000  0.000  0.000  0.000  0.000  0.000  0.000  0.000  0.000  0.000  0.110
    5  0.000  0.001  0.001  0.000  0.000  0.000  0.000  0.000  0.000  0.000  0.000  0.000  0.000  0.000  0.000  0.000  0.002
    6  0.000  0.019  0.053  0.064  0.000  0.000  0.000  0.000  0.000  0.000  0.000  0.000  0.000  0.000  0.000  0.000  0.137
    7  0.000  0.000  0.000  0.000  0.023  0.048  0.000  0.085  0.064  0.000  0.000  0.000  0.000  0.000  0.000  0.000  0.220
    8  0.000  0.000  0.000  0.000  0.010  0.026  0.000  0.108  0.077  0.000  0.000  0.000  0.000  0.000  0.000  0.000  0.220
tot    0.000  0.069  0.194  0.233  0.033  0.074  0.000  0.193  0.141  0.000  0.000  0.000  0.000  0.000  0.000  0.000  0.937
```

The filled states of r²SCAN, per eV and atom, summed from VASP's projections with a Gaussian of standard deviation 0.15 eV, and the two spectra in barns per eV and atom, are below. Rows with next to no filled states are left out.

| Binding energy (eV) | F s | F p | Co s | Co p | Co d | Co f | At 1.5 keV | At 6 keV |
| --- | --- | --- | --- | --- | --- | --- | --- | --- |
| -0.4 | 0.000 | 0.000 | 0.000 | 0.000 | 0.001 | 0.000 | 5.57 | 0.0239 |
| -0.2 | 0.000 | 0.002 | 0.000 | 0.000 | 0.013 | 0.000 | 24.3 | 0.105 |
| 0.0 | 0.000 | 0.017 | 0.000 | 0.000 | 0.089 | 0.000 | 68.7 | 0.296 |
| 0.2 | 0.000 | 0.062 | 0.000 | 0.000 | 0.262 | 0.000 | 128 | 0.553 |
| 0.4 | 0.000 | 0.112 | 0.000 | 0.001 | 0.351 | 0.000 | 164 | 0.718 |
| 0.6 | 0.000 | 0.135 | 0.000 | 0.001 | 0.287 | 0.000 | 157 | 0.704 |
| 0.8 | 0.001 | 0.127 | 0.000 | 0.001 | 0.182 | 0.001 | 125 | 0.593 |
| 1.0 | 0.001 | 0.129 | 0.001 | 0.002 | 0.129 | 0.001 | 98.6 | 0.502 |
| 1.2 | 0.001 | 0.130 | 0.001 | 0.002 | 0.112 | 0.001 | 86.6 | 0.465 |
| 1.4 | 0.001 | 0.130 | 0.001 | 0.002 | 0.105 | 0.001 | 90.7 | 0.49 |
| 1.6 | 0.001 | 0.184 | 0.001 | 0.002 | 0.133 | 0.001 | 116 | 0.606 |
| 1.8 | 0.001 | 0.320 | 0.001 | 0.002 | 0.206 | 0.001 | 162 | 0.825 |
| 2.0 | 0.001 | 0.527 | 0.000 | 0.002 | 0.263 | 0.003 | 216 | 1.11 |
| 2.2 | 0.002 | 0.965 | 0.001 | 0.004 | 0.252 | 0.007 | 255 | 1.38 |
| 2.4 | 0.002 | 1.242 | 0.002 | 0.007 | 0.171 | 0.010 | 261 | 1.48 |
| 2.6 | 0.002 | 1.068 | 0.002 | 0.006 | 0.116 | 0.010 | 239 | 1.43 |
| 2.8 | 0.003 | 0.936 | 0.002 | 0.007 | 0.107 | 0.010 | 221 | 1.4 |
| 3.0 | 0.004 | 0.920 | 0.004 | 0.011 | 0.118 | 0.009 | 218 | 1.49 |
| 3.2 | 0.005 | 0.871 | 0.006 | 0.014 | 0.140 | 0.008 | 219 | 1.58 |
| 3.4 | 0.005 | 0.720 | 0.005 | 0.015 | 0.153 | 0.006 | 216 | 1.56 |
| 3.6 | 0.005 | 0.628 | 0.004 | 0.015 | 0.178 | 0.005 | 212 | 1.51 |
| 3.8 | 0.005 | 0.567 | 0.004 | 0.016 | 0.208 | 0.004 | 207 | 1.44 |
| 4.0 | 0.005 | 0.422 | 0.004 | 0.012 | 0.208 | 0.003 | 197 | 1.36 |
| 4.2 | 0.004 | 0.346 | 0.004 | 0.012 | 0.214 | 0.003 | 192 | 1.3 |
| 4.4 | 0.003 | 0.370 | 0.003 | 0.018 | 0.230 | 0.003 | 199 | 1.35 |
| 4.6 | 0.003 | 0.451 | 0.003 | 0.028 | 0.232 | 0.004 | 210 | 1.46 |
| 4.8 | 0.002 | 0.517 | 0.003 | 0.032 | 0.213 | 0.005 | 220 | 1.56 |
| 5.0 | 0.001 | 0.509 | 0.004 | 0.034 | 0.207 | 0.004 | 235 | 1.7 |
| 5.2 | 0.001 | 0.543 | 0.006 | 0.038 | 0.294 | 0.004 | 261 | 1.87 |
| 5.4 | 0.001 | 0.487 | 0.008 | 0.030 | 0.375 | 0.003 | 275 | 2.01 |
| 5.6 | 0.002 | 0.331 | 0.012 | 0.020 | 0.346 | 0.002 | 270 | 2.17 |
| 5.8 | 0.003 | 0.323 | 0.024 | 0.017 | 0.326 | 0.002 | 264 | 2.52 |
| 6.0 | 0.004 | 0.387 | 0.040 | 0.016 | 0.310 | 0.002 | 260 | 2.87 |
| 6.2 | 0.003 | 0.361 | 0.042 | 0.013 | 0.284 | 0.002 | 243 | 2.82 |
| 6.4 | 0.002 | 0.275 | 0.028 | 0.010 | 0.260 | 0.001 | 205 | 2.28 |
| 6.6 | 0.002 | 0.186 | 0.014 | 0.007 | 0.202 | 0.001 | 157 | 1.62 |
| 6.8 | 0.001 | 0.125 | 0.011 | 0.006 | 0.115 | 0.001 | 117 | 1.2 |
| 7.0 | 0.001 | 0.120 | 0.012 | 0.005 | 0.106 | 0.001 | 104 | 1.08 |
| 7.2 | 0.001 | 0.134 | 0.012 | 0.004 | 0.142 | 0.001 | 117 | 1.12 |
| 7.4 | 0.000 | 0.173 | 0.014 | 0.003 | 0.213 | 0.000 | 135 | 1.16 |
| 7.6 | 0.000 | 0.175 | 0.011 | 0.002 | 0.241 | 0.000 | 122 | 0.971 |
| 7.8 | 0.000 | 0.065 | 0.004 | 0.000 | 0.094 | 0.000 | 74.5 | 0.56 |
| 8.0 | 0.000 | 0.006 | 0.000 | 0.000 | 0.008 | 0.000 | 27.6 | 0.2 |
| 22.6 | 0.030 | 0.000 | 0.000 | 0.000 | 0.001 | 0.000 | 278 | 5.87 |
| 22.8 | 0.398 | 0.001 | 0.000 | 0.005 | 0.008 | 0.002 | 757 | 16 |
| 23.0 | 1.097 | 0.001 | 0.001 | 0.016 | 0.019 | 0.005 | 1250 | 26.4 |
| 23.2 | 0.862 | 0.001 | 0.004 | 0.013 | 0.011 | 0.004 | 1480 | 31.4 |
| 23.4 | 0.974 | 0.002 | 0.008 | 0.012 | 0.015 | 0.004 | 1630 | 34.6 |
| 23.6 | 1.389 | 0.002 | 0.009 | 0.018 | 0.021 | 0.006 | 1630 | 34.7 |
| 23.8 | 0.774 | 0.001 | 0.010 | 0.010 | 0.008 | 0.003 | 1250 | 26.7 |
| 24.0 | 0.364 | 0.001 | 0.009 | 0.003 | 0.002 | 0.001 | 733 | 15.7 |
| 24.2 | 0.191 | 0.000 | 0.006 | 0.001 | 0.001 | 0.000 | 366 | 7.92 |
| 24.4 | 0.068 | 0.000 | 0.003 | 0.000 | 0.000 | 0.000 | 159 | 3.47 |
| 24.6 | 0.011 | 0.000 | 0.000 | 0.000 | 0.000 | 0.000 | 53.7 | 1.17 |

The peaks at 1.5 keV are below. A peak's place in LAK is the energy that has the same share of the electrons above it.

| Phase | Binding energy (eV) | In LAK (eV) | Height (b/eV per atom) | Made of |
| --- | --- | --- | --- | --- |
| CoF3 | 0.5 ± 0.1 | 0.4 | 166 | Co d 89%, F p 10% |
| CoF3 | 2.3 ± 0.5 | 2.8 | 263 | F p 57%, Co d 40% |
| CoF3 | 5.4 ± 0.4 | 5.8 | 275 | Co d 63%, F p 24% |
| CoF3 | 7.4 ± 0.4 | 7.8 | 135 | Co d 72%, F p 17% |
| CoF3 | 23.5 ± 1.1 | 24.6 | 1670 | F s 98% |

### VF5, a competing phase

In r²SCAN, on a 5×4×2 mesh, the highest filled level is at -2.8300 eV. The settings and the last cycles are below, and then, as a sample of VASP's projections, those of the highest filled band at the first k-point. The atoms are 40 F, 8 V, in that order.

```
ENCUT = 500
ISMEAR = 0
SIGMA = 0.03
METAGGA = R2SCAN
LORBIT = 1
RWIGS = 0.85 1.45

       N       E                     dE             d eps       ncg     rms          rms(c)
DAV:   6    -0.393639047008E+03   -0.18289E-03   -0.22318E-03 15712   0.387E-01    0.987E-02
DAV:   7    -0.393639021681E+03    0.25328E-04   -0.19581E-04  8536   0.187E-01
   1 F= -.39363902E+03 E0= -.39363902E+03  d E =-.108432E-18

band   192 # energy   -2.85155007 # occ.  2.00000000
ion      s     py     pz     px    dxy    dyz    dz2    dxz  x2-y2  fy3x2   fxyz   fyz2    fz3   fxz2   fzx2    fx3    tot
    1  0.000  0.000  0.005  0.002  0.000  0.000  0.000  0.000  0.000  0.000  0.000  0.000  0.000  0.000  0.000  0.000  0.007
    2  0.000  0.000  0.005  0.002  0.000  0.000  0.000  0.000  0.000  0.000  0.000  0.000  0.000  0.000  0.000  0.000  0.007
    3  0.000  0.000  0.005  0.002  0.000  0.000  0.000  0.000  0.000  0.000  0.000  0.000  0.000  0.000  0.000  0.000  0.007
    4  0.000  0.000  0.005  0.002  0.000  0.000  0.000  0.000  0.000  0.000  0.000  0.000  0.000  0.000  0.000  0.000  0.007
    5  0.000  0.000  0.005  0.002  0.000  0.000  0.000  0.000  0.000  0.000  0.000  0.000  0.000  0.000  0.000  0.000  0.007
    6  0.000  0.000  0.005  0.002  0.000  0.000  0.000  0.000  0.000  0.000  0.000  0.000  0.000  0.000  0.000  0.000  0.007
    7  0.000  0.000  0.005  0.002  0.000  0.000  0.000  0.000  0.000  0.000  0.000  0.000  0.000  0.000  0.000  0.000  0.007
    8  0.000  0.000  0.005  0.002  0.000  0.000  0.000  0.000  0.000  0.000  0.000  0.000  0.000  0.000  0.000  0.000  0.007
    9  0.000  0.000  0.010  0.007  0.000  0.000  0.000  0.000  0.000  0.000  0.000  0.000  0.000  0.000  0.000  0.000  0.018
   10  0.000  0.000  0.010  0.007  0.000  0.000  0.000  0.000  0.000  0.000  0.000  0.000  0.000  0.000  0.000  0.000  0.018
   11  0.000  0.000  0.010  0.007  0.000  0.000  0.000  0.000  0.000  0.000  0.000  0.000  0.000  0.000  0.000  0.000  0.018
   12  0.000  0.000  0.010  0.007  0.000  0.000  0.000  0.000  0.000  0.000  0.000  0.000  0.000  0.000  0.000  0.000  0.018
   13  0.000  0.000  0.000  0.020  0.000  0.000  0.000  0.000  0.000  0.000  0.000  0.000  0.000  0.000  0.000  0.000  0.020
   14  0.000  0.000  0.000  0.020  0.000  0.000  0.000  0.000  0.000  0.000  0.000  0.000  0.000  0.000  0.000  0.000  0.020
   15  0.000  0.000  0.000  0.020  0.000  0.000  0.000  0.000  0.000  0.000  0.000  0.000  0.000  0.000  0.000  0.000  0.020
   16  0.000  0.000  0.000  0.020  0.000  0.000  0.000  0.000  0.000  0.000  0.000  0.000  0.000  0.000  0.000  0.000  0.020
   17  0.000  0.000  0.001  0.002  0.000  0.000  0.000  0.000  0.000  0.000  0.000  0.000  0.000  0.000  0.000  0.000  0.003
   18  0.000  0.000  0.001  0.002  0.000  0.000  0.000  0.000  0.000  0.000  0.000  0.000  0.000  0.000  0.000  0.000  0.003
   19  0.000  0.000  0.001  0.002  0.000  0.000  0.000  0.000  0.000  0.000  0.000  0.000  0.000  0.000  0.000  0.000  0.003
   20  0.000  0.000  0.001  0.002  0.000  0.000  0.000  0.000  0.000  0.000  0.000  0.000  0.000  0.000  0.000  0.000  0.003
   21  0.000  0.000  0.001  0.002  0.000  0.000  0.000  0.000  0.000  0.000  0.000  0.000  0.000  0.000  0.000  0.000  0.003
   22  0.000  0.000  0.001  0.002  0.000  0.000  0.000  0.000  0.000  0.000  0.000  0.000  0.000  0.000  0.000  0.000  0.003
   23  0.000  0.000  0.001  0.002  0.000  0.000  0.000  0.000  0.000  0.000  0.000  0.000  0.000  0.000  0.000  0.000  0.003
   24  0.000  0.000  0.001  0.002  0.000  0.000  0.000  0.000  0.000  0.000  0.000  0.000  0.000  0.000  0.000  0.000  0.003
   25  0.000  0.000  0.050  0.001  0.000  0.000  0.000  0.000  0.000  0.000  0.000  0.000  0.000  0.000  0.000  0.000  0.051
   26  0.000  0.000  0.050  0.001  0.000  0.000  0.000  0.000  0.000  0.000  0.000  0.000  0.000  0.000  0.000  0.000  0.051
   27  0.000  0.000  0.050  0.001  0.000  0.000  0.000  0.000  0.000  0.000  0.000  0.000  0.000  0.000  0.000  0.000  0.051
   28  0.000  0.000  0.050  0.001  0.000  0.000  0.000  0.000  0.000  0.000  0.000  0.000  0.000  0.000  0.000  0.000  0.051
   29  0.000  0.000  0.050  0.001  0.000  0.000  0.000  0.000  0.000  0.000  0.000  0.000  0.000  0.000  0.000  0.000  0.051
   30  0.000  0.000  0.050  0.001  0.000  0.000  0.000  0.000  0.000  0.000  0.000  0.000  0.000  0.000  0.000  0.000  0.051
   31  0.000  0.000  0.050  0.001  0.000  0.000  0.000  0.000  0.000  0.000  0.000  0.000  0.000  0.000  0.000  0.000  0.051
   32  0.000  0.000  0.050  0.001  0.000  0.000  0.000  0.000  0.000  0.000  0.000  0.000  0.000  0.000  0.000  0.000  0.051
   33  0.000  0.000  0.007  0.014  0.000  0.000  0.000  0.000  0.000  0.000  0.000  0.000  0.000  0.000  0.000  0.000  0.021
   34  0.000  0.000  0.007  0.014  0.000  0.000  0.000  0.000  0.000  0.000  0.000  0.000  0.000  0.000  0.000  0.000  0.021
   35  0.000  0.000  0.007  0.014  0.000  0.000  0.000  0.000  0.000  0.000  0.000  0.000  0.000  0.000  0.000  0.000  0.021
   36  0.000  0.000  0.007  0.014  0.000  0.000  0.000  0.000  0.000  0.000  0.000  0.000  0.000  0.000  0.000  0.000  0.021
   37  0.000  0.000  0.000  0.025  0.000  0.000  0.000  0.000  0.000  0.000  0.000  0.000  0.000  0.000  0.000  0.000  0.025
   38  0.000  0.000  0.000  0.025  0.000  0.000  0.000  0.000  0.000  0.000  0.000  0.000  0.000  0.000  0.000  0.000  0.025
   39  0.000  0.000  0.000  0.025  0.000  0.000  0.000  0.000  0.000  0.000  0.000  0.000  0.000  0.000  0.000  0.000  0.025
   40  0.000  0.000  0.000  0.025  0.000  0.000  0.000  0.000  0.000  0.000  0.000  0.000  0.000  0.000  0.000  0.000  0.025
   41  0.000  0.000  0.000  0.000  0.000  0.000  0.000  0.001  0.000  0.000  0.000  0.000  0.000  0.000  0.000  0.001  0.003
   42  0.000  0.000  0.000  0.000  0.000  0.000  0.000  0.001  0.000  0.000  0.000  0.000  0.000  0.000  0.000  0.001  0.003
   43  0.000  0.000  0.000  0.000  0.000  0.000  0.000  0.001  0.000  0.000  0.000  0.000  0.000  0.000  0.000  0.001  0.003
   44  0.000  0.000  0.000  0.000  0.000  0.000  0.000  0.001  0.000  0.000  0.000  0.000  0.000  0.000  0.000  0.001  0.003
   45  0.000  0.000  0.000  0.000  0.000  0.000  0.001  0.001  0.001  0.000  0.000  0.000  0.000  0.000  0.000  0.001  0.003
   46  0.000  0.000  0.000  0.000  0.000  0.000  0.001  0.001  0.001  0.000  0.000  0.000  0.000  0.000  0.000  0.001  0.003
   47  0.000  0.000  0.000  0.000  0.000  0.000  0.001  0.001  0.001  0.000  0.000  0.000  0.000  0.000  0.000  0.001  0.003
   48  0.000  0.000  0.000  0.000  0.000  0.000  0.001  0.001  0.001  0.000  0.000  0.000  0.000  0.000  0.000  0.001  0.003
tot    0.004  0.000  0.517  0.305  0.000  0.000  0.002  0.009  0.004  0.000  0.000  0.000  0.000  0.000  0.000  0.005  0.847
```

In LAK, on a 5×4×2 mesh, the highest filled level is at -2.8216 eV. The settings and the last cycles are below, and then, as a sample of VASP's projections, those of the highest filled band at the first k-point. The atoms are 40 F, 8 V, in that order.

```
ENCUT = 500
ISMEAR = 0
SIGMA = 0.03
METAGGA = LAK
LORBIT = 1
RWIGS = 0.85 1.45

       N       E                     dE             d eps       ncg     rms          rms(c)
DAV:   6    -0.222731965616E+03    0.62683E-03   -0.76579E-03 16024   0.508E-01    0.120E-01
DAV:   7    -0.222731939668E+03    0.25948E-04   -0.45437E-04 11384   0.357E-01
   1 F= -.22273194E+03 E0= -.22273194E+03  d E =-.223802E-39

band   192 # energy   -2.84277078 # occ.  2.00000000
ion      s     py     pz     px    dxy    dyz    dz2    dxz  x2-y2  fy3x2   fxyz   fyz2    fz3   fxz2   fzx2    fx3    tot
    1  0.000  0.000  0.005  0.002  0.000  0.000  0.000  0.000  0.000  0.000  0.000  0.000  0.000  0.000  0.000  0.000  0.007
    2  0.000  0.000  0.005  0.002  0.000  0.000  0.000  0.000  0.000  0.000  0.000  0.000  0.000  0.000  0.000  0.000  0.007
    3  0.000  0.000  0.005  0.002  0.000  0.000  0.000  0.000  0.000  0.000  0.000  0.000  0.000  0.000  0.000  0.000  0.007
    4  0.000  0.000  0.005  0.002  0.000  0.000  0.000  0.000  0.000  0.000  0.000  0.000  0.000  0.000  0.000  0.000  0.007
    5  0.000  0.000  0.005  0.002  0.000  0.000  0.000  0.000  0.000  0.000  0.000  0.000  0.000  0.000  0.000  0.000  0.007
    6  0.000  0.000  0.005  0.002  0.000  0.000  0.000  0.000  0.000  0.000  0.000  0.000  0.000  0.000  0.000  0.000  0.007
    7  0.000  0.000  0.005  0.002  0.000  0.000  0.000  0.000  0.000  0.000  0.000  0.000  0.000  0.000  0.000  0.000  0.007
    8  0.000  0.000  0.005  0.002  0.000  0.000  0.000  0.000  0.000  0.000  0.000  0.000  0.000  0.000  0.000  0.000  0.007
    9  0.000  0.000  0.010  0.007  0.000  0.000  0.000  0.000  0.000  0.000  0.000  0.000  0.000  0.000  0.000  0.000  0.017
   10  0.000  0.000  0.010  0.007  0.000  0.000  0.000  0.000  0.000  0.000  0.000  0.000  0.000  0.000  0.000  0.000  0.017
   11  0.000  0.000  0.010  0.007  0.000  0.000  0.000  0.000  0.000  0.000  0.000  0.000  0.000  0.000  0.000  0.000  0.017
   12  0.000  0.000  0.010  0.007  0.000  0.000  0.000  0.000  0.000  0.000  0.000  0.000  0.000  0.000  0.000  0.000  0.017
   13  0.000  0.000  0.000  0.020  0.000  0.000  0.000  0.000  0.000  0.000  0.000  0.000  0.000  0.000  0.000  0.000  0.021
   14  0.000  0.000  0.000  0.020  0.000  0.000  0.000  0.000  0.000  0.000  0.000  0.000  0.000  0.000  0.000  0.000  0.021
   15  0.000  0.000  0.000  0.020  0.000  0.000  0.000  0.000  0.000  0.000  0.000  0.000  0.000  0.000  0.000  0.000  0.021
   16  0.000  0.000  0.000  0.020  0.000  0.000  0.000  0.000  0.000  0.000  0.000  0.000  0.000  0.000  0.000  0.000  0.021
   17  0.000  0.000  0.001  0.002  0.000  0.000  0.000  0.000  0.000  0.000  0.000  0.000  0.000  0.000  0.000  0.000  0.003
   18  0.000  0.000  0.001  0.002  0.000  0.000  0.000  0.000  0.000  0.000  0.000  0.000  0.000  0.000  0.000  0.000  0.003
   19  0.000  0.000  0.001  0.002  0.000  0.000  0.000  0.000  0.000  0.000  0.000  0.000  0.000  0.000  0.000  0.000  0.003
   20  0.000  0.000  0.001  0.002  0.000  0.000  0.000  0.000  0.000  0.000  0.000  0.000  0.000  0.000  0.000  0.000  0.003
   21  0.000  0.000  0.001  0.002  0.000  0.000  0.000  0.000  0.000  0.000  0.000  0.000  0.000  0.000  0.000  0.000  0.003
   22  0.000  0.000  0.001  0.002  0.000  0.000  0.000  0.000  0.000  0.000  0.000  0.000  0.000  0.000  0.000  0.000  0.003
   23  0.000  0.000  0.001  0.002  0.000  0.000  0.000  0.000  0.000  0.000  0.000  0.000  0.000  0.000  0.000  0.000  0.003
   24  0.000  0.000  0.001  0.002  0.000  0.000  0.000  0.000  0.000  0.000  0.000  0.000  0.000  0.000  0.000  0.000  0.003
   25  0.000  0.000  0.049  0.001  0.000  0.000  0.000  0.000  0.000  0.000  0.000  0.000  0.000  0.000  0.000  0.000  0.050
   26  0.000  0.000  0.049  0.001  0.000  0.000  0.000  0.000  0.000  0.000  0.000  0.000  0.000  0.000  0.000  0.000  0.050
   27  0.000  0.000  0.049  0.001  0.000  0.000  0.000  0.000  0.000  0.000  0.000  0.000  0.000  0.000  0.000  0.000  0.050
   28  0.000  0.000  0.049  0.001  0.000  0.000  0.000  0.000  0.000  0.000  0.000  0.000  0.000  0.000  0.000  0.000  0.050
   29  0.000  0.000  0.049  0.001  0.000  0.000  0.000  0.000  0.000  0.000  0.000  0.000  0.000  0.000  0.000  0.000  0.050
   30  0.000  0.000  0.049  0.001  0.000  0.000  0.000  0.000  0.000  0.000  0.000  0.000  0.000  0.000  0.000  0.000  0.050
   31  0.000  0.000  0.049  0.001  0.000  0.000  0.000  0.000  0.000  0.000  0.000  0.000  0.000  0.000  0.000  0.000  0.050
   32  0.000  0.000  0.049  0.001  0.000  0.000  0.000  0.000  0.000  0.000  0.000  0.000  0.000  0.000  0.000  0.000  0.050
   33  0.000  0.000  0.007  0.014  0.000  0.000  0.000  0.000  0.000  0.000  0.000  0.000  0.000  0.000  0.000  0.000  0.021
   34  0.000  0.000  0.007  0.014  0.000  0.000  0.000  0.000  0.000  0.000  0.000  0.000  0.000  0.000  0.000  0.000  0.021
   35  0.000  0.000  0.007  0.014  0.000  0.000  0.000  0.000  0.000  0.000  0.000  0.000  0.000  0.000  0.000  0.000  0.021
   36  0.000  0.000  0.007  0.014  0.000  0.000  0.000  0.000  0.000  0.000  0.000  0.000  0.000  0.000  0.000  0.000  0.021
   37  0.000  0.000  0.000  0.025  0.000  0.000  0.000  0.000  0.000  0.000  0.000  0.000  0.000  0.000  0.000  0.000  0.026
   38  0.000  0.000  0.000  0.025  0.000  0.000  0.000  0.000  0.000  0.000  0.000  0.000  0.000  0.000  0.000  0.000  0.026
   39  0.000  0.000  0.000  0.025  0.000  0.000  0.000  0.000  0.000  0.000  0.000  0.000  0.000  0.000  0.000  0.000  0.026
   40  0.000  0.000  0.000  0.025  0.000  0.000  0.000  0.000  0.000  0.000  0.000  0.000  0.000  0.000  0.000  0.000  0.026
   41  0.000  0.000  0.000  0.000  0.000  0.000  0.000  0.001  0.000  0.000  0.000  0.000  0.000  0.000  0.000  0.001  0.003
   42  0.000  0.000  0.000  0.000  0.000  0.000  0.000  0.001  0.000  0.000  0.000  0.000  0.000  0.000  0.000  0.001  0.003
   43  0.000  0.000  0.000  0.000  0.000  0.000  0.000  0.001  0.000  0.000  0.000  0.000  0.000  0.000  0.000  0.001  0.003
   44  0.000  0.000  0.000  0.000  0.000  0.000  0.000  0.001  0.000  0.000  0.000  0.000  0.000  0.000  0.000  0.001  0.003
   45  0.000  0.000  0.000  0.000  0.000  0.000  0.001  0.001  0.001  0.000  0.000  0.000  0.000  0.000  0.000  0.001  0.003
   46  0.000  0.000  0.000  0.000  0.000  0.000  0.001  0.001  0.001  0.000  0.000  0.000  0.000  0.000  0.000  0.001  0.003
   47  0.000  0.000  0.000  0.000  0.000  0.000  0.001  0.001  0.001  0.000  0.000  0.000  0.000  0.000  0.000  0.001  0.003
   48  0.000  0.000  0.000  0.000  0.000  0.000  0.001  0.001  0.001  0.000  0.000  0.000  0.000  0.000  0.000  0.001  0.003
tot    0.004  0.000  0.512  0.309  0.000  0.000  0.002  0.009  0.004  0.000  0.000  0.000  0.000  0.000  0.000  0.005  0.846
```

The filled states of r²SCAN, per eV and atom, summed from VASP's projections with a Gaussian of standard deviation 0.15 eV, and the two spectra in barns per eV and atom, are below. Rows with next to no filled states are left out.

| Binding energy (eV) | F s | F p | V s | V p | V d | V f | At 1.5 keV | At 6 keV |
| --- | --- | --- | --- | --- | --- | --- | --- | --- |
| -0.4 | 0.000 | 0.004 | 0.000 | 0.000 | 0.000 | 0.000 | 10.4 | 0.0601 |
| -0.2 | 0.000 | 0.099 | 0.000 | 0.001 | 0.001 | 0.001 | 39.4 | 0.227 |
| 0.0 | 0.000 | 0.611 | 0.000 | 0.004 | 0.007 | 0.006 | 90.4 | 0.517 |
| 0.2 | 0.001 | 1.052 | 0.000 | 0.005 | 0.010 | 0.016 | 139 | 0.791 |
| 0.4 | 0.000 | 1.098 | 0.000 | 0.004 | 0.009 | 0.037 | 170 | 0.963 |
| 0.6 | 0.000 | 1.269 | 0.000 | 0.007 | 0.011 | 0.058 | 190 | 1.1 |
| 0.8 | 0.001 | 1.324 | 0.001 | 0.015 | 0.012 | 0.067 | 203 | 1.21 |
| 1.0 | 0.001 | 1.390 | 0.001 | 0.022 | 0.014 | 0.074 | 198 | 1.23 |
| 1.2 | 0.001 | 1.048 | 0.001 | 0.023 | 0.013 | 0.056 | 169 | 1.11 |
| 1.4 | 0.002 | 0.597 | 0.002 | 0.026 | 0.012 | 0.027 | 139 | 1.03 |
| 1.6 | 0.004 | 0.599 | 0.002 | 0.047 | 0.019 | 0.018 | 134 | 1.13 |
| 1.8 | 0.005 | 0.702 | 0.002 | 0.066 | 0.022 | 0.017 | 147 | 1.37 |
| 2.0 | 0.006 | 0.696 | 0.007 | 0.078 | 0.023 | 0.014 | 160 | 1.66 |
| 2.2 | 0.006 | 0.672 | 0.017 | 0.084 | 0.028 | 0.013 | 164 | 1.94 |
| 2.4 | 0.006 | 0.574 | 0.030 | 0.058 | 0.048 | 0.011 | 166 | 2.17 |
| 2.6 | 0.007 | 0.651 | 0.044 | 0.034 | 0.125 | 0.012 | 173 | 2.29 |
| 2.8 | 0.006 | 0.726 | 0.034 | 0.024 | 0.194 | 0.012 | 181 | 2.23 |
| 3.0 | 0.007 | 0.737 | 0.027 | 0.024 | 0.224 | 0.010 | 189 | 2.13 |
| 3.2 | 0.009 | 0.802 | 0.029 | 0.026 | 0.266 | 0.008 | 192 | 2.08 |
| 3.4 | 0.009 | 0.726 | 0.026 | 0.018 | 0.260 | 0.006 | 183 | 1.91 |
| 3.6 | 0.009 | 0.623 | 0.018 | 0.012 | 0.258 | 0.004 | 161 | 1.62 |
| 3.8 | 0.009 | 0.522 | 0.011 | 0.010 | 0.248 | 0.003 | 133 | 1.29 |
| 4.0 | 0.005 | 0.284 | 0.009 | 0.004 | 0.145 | 0.001 | 111 | 1.11 |
| 4.2 | 0.006 | 0.431 | 0.020 | 0.004 | 0.237 | 0.001 | 101 | 1.03 |
| 4.4 | 0.005 | 0.342 | 0.012 | 0.002 | 0.198 | 0.000 | 77.3 | 0.782 |
| 4.6 | 0.001 | 0.068 | 0.002 | 0.000 | 0.041 | 0.000 | 38.5 | 0.375 |
| 4.8 | 0.000 | 0.003 | 0.000 | 0.000 | 0.002 | 0.000 | 11.2 | 0.105 |
| 20.4 | 0.002 | 0.000 | 0.000 | 0.000 | 0.000 | 0.000 | 85.9 | 1.81 |
| 20.6 | 0.064 | 0.000 | 0.000 | 0.006 | 0.001 | 0.003 | 361 | 7.59 |
| 20.8 | 0.527 | 0.002 | 0.000 | 0.044 | 0.006 | 0.020 | 892 | 18.8 |
| 21.0 | 1.174 | 0.003 | 0.001 | 0.080 | 0.019 | 0.041 | 1360 | 28.7 |
| 21.2 | 0.911 | 0.002 | 0.002 | 0.047 | 0.025 | 0.026 | 1490 | 31.5 |
| 21.4 | 0.793 | 0.005 | 0.005 | 0.030 | 0.076 | 0.012 | 1560 | 32.9 |
| 21.6 | 1.317 | 0.009 | 0.013 | 0.055 | 0.134 | 0.021 | 1680 | 35.7 |
| 21.8 | 1.060 | 0.007 | 0.036 | 0.041 | 0.075 | 0.022 | 1530 | 32.7 |
| 22.0 | 0.651 | 0.004 | 0.053 | 0.013 | 0.017 | 0.013 | 1060 | 23.1 |
| 22.2 | 0.279 | 0.002 | 0.029 | 0.002 | 0.002 | 0.004 | 559 | 12.3 |
| 22.4 | 0.044 | 0.000 | 0.005 | 0.000 | 0.000 | 0.001 | 210 | 4.66 |
| 22.6 | 0.002 | 0.000 | 0.000 | 0.000 | 0.000 | 0.000 | 51.4 | 1.15 |

The peaks at 1.5 keV are below. A peak's place in LAK is the energy that has the same share of the electrons above it.

| Phase | Binding energy (eV) | In LAK (eV) | Height (b/eV per atom) | Made of |
| --- | --- | --- | --- | --- |
| VF5 | 0.9 ± <0.1 | 0.9 | 204 | F p 94% |
| VF5 | 3.2 ± <0.1 | 3.2 | 192 | F p 58%, V d 19%, V s 10% |
| VF5 | 21.6 ± 0.6 | 22.2 | 1680 | F s 97% |

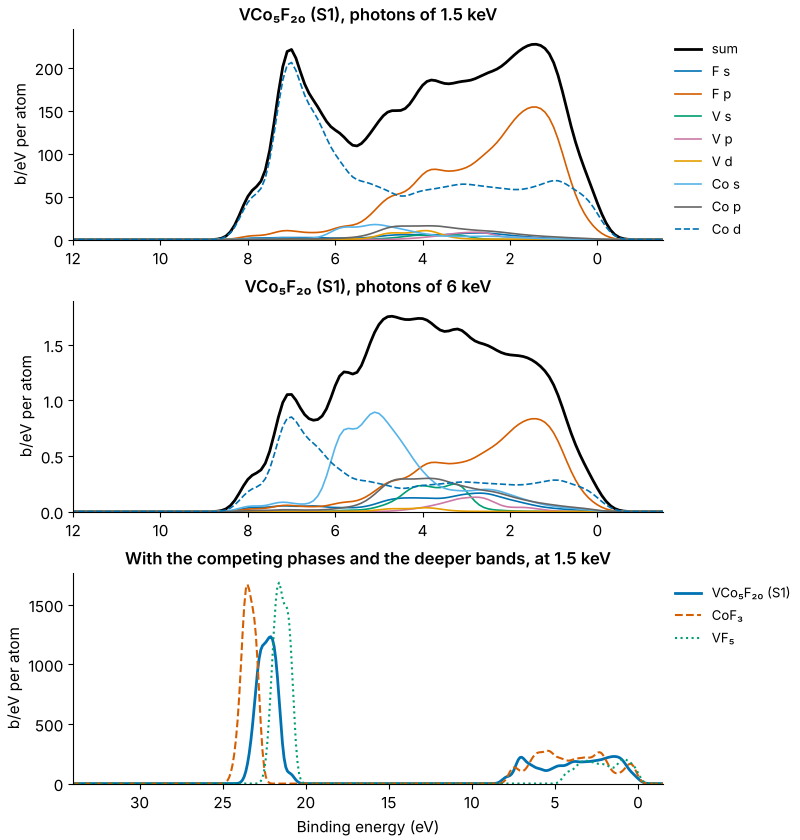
The valence photoemission of VCo5F20 (S1) in r²SCAN+U (with no U in CoF3) without spin–orbit coupling, by orbital at two photon energies, and beside its competing phases. Each crystal's energies are counted from its own valence top, or Fermi level if it has no gap, and lines are drawn 0.6 eV wide. The first two panels are scaled to the upper band, so a deeper peak may run off them.

### Wall times

Each is the whole time from the start to the converged result. Like runs can differ several times over from one machine to another.

```
VASP, r²SCAN+U, valence states, VCo5F20 (S1), 52 atoms, 500 eV, 5×3×2 k-points: 33.3 min on 60 virtual CPU cores (AMD EPYC)
VASP, LAK+U, valence states, VCo5F20 (S1), 52 atoms, 500 eV, 5×3×2 k-points: 51.2 min on 60 virtual CPU cores (Intel(R) Xeon(R) Processor)
VASP, r²SCAN, valence states, CoF3, 8 atoms, 500 eV, 9×11×9 k-points: 19.0 min on 16 virtual CPU cores (AMD EPYC)
VASP, LAK, valence states, CoF3, 8 atoms, 500 eV, 9×11×9 k-points: 23.6 min on 16 virtual CPU cores (Intel(R) Xeon(R) Processor @ 2.80GHz)
VASP, r²SCAN, valence states, VF5, 48 atoms, 500 eV, 5×4×2 k-points: 17.2 min on 16 virtual CPU cores (AMD EPYC)
VASP, LAK, valence states, VF5, 48 atoms, 500 eV, 5×4×2 k-points: 37.0 min on 16 virtual CPU cores (AMD EPYC)
```

## Surface energies, cleavage and equilibrium shape of VCo₅F₂₀, polymorph S1

### Set-up

The slabs are cut from polymorph S1, as DFT relaxed it. Some spins start up and the others down, as in the crystal's lowest order. No other order or filling of the orbitals was tried in the slabs. U is 3.3 eV on Co, as calculated for polymorph S9. The crystal's cell and atoms were relaxed without U, and are kept. Miller indices refer to the conventional P1 cell with a = 5.303, b = 9.557 and c = 13.583 Å, α = 79.9°, β = 84.5° and γ = 90.0°.

A face's energy γ is what it costs to make a unit of its area, found from a slab with two faces: γ = (E_slab − N e_crystal)/2A, where the slab has N atoms and A is the area of one side. It sets which faces a crystal shows, where it cleaves, and how much small particles or thin films pay for their surface.

The many faces and cuts are ranked first in PET-OMat, an open machine-learned potential trained on PBE and PBE+U, with the D3 dispersion correction added. D3 alone treats Co as Cu. The faces tried are the lattice's densest planes and those whose planes of atoms lie furthest apart. Each is cut between every two planes of atoms, through a plane whose atoms can be shared between the two sides, and along the path that breaks the weakest bonds, which needn't be flat. Every slab has the crystal's own composition. The lowest cuts are relaxed with their middle held, first in their own symmetry and then after a random shake of 0.1 Å.

### The ranking in PET-OMat

| Face | Spacing of lattice planes (Å) | Widest empty space between planes of atoms (Å) | Faces of its kind, with their opposites |
| --- | --- | --- | --- |
| (001) | 13.31 | 1.25 | 2 |
| (010) | 9.41 | 0.54 | 2 |
| (011) | 8.41 | 0.48 | 2 |
| (0 1 −1) | 7.12 | 0.39 | 2 |
| (012) | 5.95 | 0.41 | 2 |
| (100) | 5.28 | 0.30 | 2 |
| (101) | 5.08 | 0.28 | 2 |
| (0 1 −2) | 5.03 | 0.31 | 2 |
| (1 0 −1) | 4.75 | 0.32 | 2 |
| (021) | 4.70 | 0.36 | 2 |
| (104) | 2.95 | 0.66 | 2 |
| (013) | 4.32 | 0.61 | 2 |
| (121) | 3.54 | 0.60 | 2 |
| (0 2 −5) | 2.16 | 0.57 | 2 |

(104) and (0 2 −5) gave no usable slab, being too large or rejected as below.

For the cuts that were relaxed the program returned the following, with energies in J/m². Each relaxation has at most 90 steps, and a shake is kept only if it gains over 0.02 J/m² and 4%. A result is rejected if an atom moves over 3 Å, atoms come too close, the slab swells by 2.4 Å or its surface energy falls below −0.03 J/m², which may also drop a real reconstruction. Broken bonds are counted for one surface cell, whose area is given. A bond's cutoff is put in the widest gap among that pair's distances in the crystal, between 1.15 and 1.4 times the shortest, which gives 2.29 Å for Co–F and 2.18 Å for V–F.

| Face | Atoms | Area (Å²) | Like sides | Broken bonds | Largest move (Å) | As cut | Relaxed | Shaken |
| --- | --- | --- | --- | --- | --- | --- | --- | --- |
| (001) | 52 | 50.7 | no | none | 0.77 | 0.073 | 0.006 | 0.006 |
| (0 1 −1) | 104 | 94.8 | no | 4 Co–F | 1.46 | 0.421 | 0.236 | 0.236 |
| (011) | 104 | 80.2 | no | 4 Co–F | 1.48 | 0.469 | 0.237 | 0.237 |
| (010) | 52 | 71.7 | no | 4 Co–F | 1.46 | 0.498 | 0.291 | 0.291 |
| (121) | 156 | 190.4 | no | 11 Co–F | 2.29 | 0.596 | 0.310 | 0.309 |
| (121) | 156 | 190.4 | no | 1 V–F, 10 Co–F | 2.41 | 0.602 | 0.342 | 0.341 |
| (011) | 104 | 80.2 | no | 4 Co–F | 1.22 | 0.567 | 0.346 | 0.346 |
| (121) | 156 | 190.4 | no | 11 Co–F | 1.41 | 0.618 | 0.356 | 0.356 |
| (013) | 156 | 156.3 | no | 2 V–F, 11 Co–F | 1.83 | 0.984 | 0.357 | 0.356 |
| (0 1 −1) | 104 | 94.8 | no | 4 Co–F | 0.95 | 0.509 | 0.359 | 0.359 |
| (010) | 52 | 71.7 | no | 4 Co–F | 2.69 | 0.763 | 0.363 | 0.363 |
| (121) | 156 | 190.4 | no | 11 Co–F | 1.23 | 0.672 | 0.369 | 0.368 |
| (001) | 104 | 101.4 | no | 2 Co–F | 1.56 | 0.508 | 0.376 | 0.376 |
| (001) | 52 | 50.7 | no | 1 Co–F | 1.56 | 0.508 | 0.376 | 0.376 |
| (001) | 104 | 101.4 | no | 2 Co–F | 1.53 | 0.508 | 0.390 | 0.390 |
| (013) | 156 | 156.3 | no | 12 Co–F, 2 V–F | 2.88 | 1.081 | 0.403 | rejected |
| (101) | 104 | 132.8 | no | 9 Co–F | 1.49 | 0.701 | 0.410 | 0.410 |
| (010) | 52 | 71.7 | no | 4 Co–F | 1.82 | 0.703 | 0.420 | 0.420 |
| (0 1 −1) | 104 | 94.8 | no | 4 Co–F | 1.98 | 0.638 | 0.434 | 0.434 |
| (100) | 104 | 127.8 | no | 9 Co–F | 1.29 | 0.716 | 0.442 | 0.442 |
| (010) | 52 | 71.7 | no | 4 Co–F | 0.99 | 0.612 | 0.444 | 0.444 |
| (101) | 104 | 132.8 | no | 9 Co–F | 1.99 | 0.821 | 0.444 | 0.443 |
| (101) | 104 | 132.8 | no | 9 Co–F | 1.56 | 0.694 | 0.453 | 0.453 |
| (100) | 104 | 127.8 | no | 9 Co–F | 1.34 | 0.679 | 0.454 | 0.454 |
| (101) | 104 | 132.8 | no | 9 Co–F | 1.23 | 0.663 | 0.454 | 0.454 |
| (012) | 104 | 113.4 | no | 8 Co–F, 1 V–F | 2.31 | 0.983 | 0.457 | 0.453 |
| (100) | 104 | 127.8 | no | 9 Co–F | 1.97 | 0.853 | 0.471 | 0.471 |
| (100) | 104 | 127.8 | no | 9 Co–F | 1.65 | 0.725 | 0.480 | 0.480 |
| (021) | 104 | 143.5 | no | 11 Co–F | 2.69 | 0.982 | 0.488 | 0.485 |
| (011) | 104 | 80.2 | no | 4 Co–F | 0.99 | 0.713 | 0.501 | 0.501 |
| (021) | 104 | 143.5 | no | 11 Co–F | 2.00 | 0.955 | 0.527 | 0.527 |
| (0 1 −2) | 104 | 134.0 | no | 1 V–F, 10 Co–F | 2.21 | 1.167 | 0.538 | 0.538 |
| (012) | 104 | 113.4 | no | 8 Co–F, 1 V–F | 2.28 | 1.016 | 0.543 | rejected |
| (1 0 −1) | 104 | 142.0 | no | 12 Co–F, 2 V–F | 2.55 | 1.223 | 0.548 | 0.548 |
| (0 1 −2) | 104 | 134.0 | no | 9 Co–F, 2 V–F | 2.32 | 1.154 | 0.569 | 0.565 |
| (010) | 52 | 71.7 | no | 4 Co–F | 0.90 | 0.782 | 0.574 | 0.574 |
| (1 0 −1) | 104 | 142.0 | no | 9 Co–F | 1.85 | 0.790 | 0.594 | 0.593 |
| (1 0 −1) | 104 | 142.0 | no | 12 Co–F, 2 V–F | 2.25 | 1.243 | 0.630 | 0.630 |
| (021) | 104 | 143.5 | no | 8 Co–F | 1.04 | 0.789 | 0.686 | 0.686 |

A face's best cut is its lowest, though a tie within 5% goes to one with like sides, and then to the one with fewest atoms. The whole ranking took 13 minutes on a machine with 16 CPU cores.

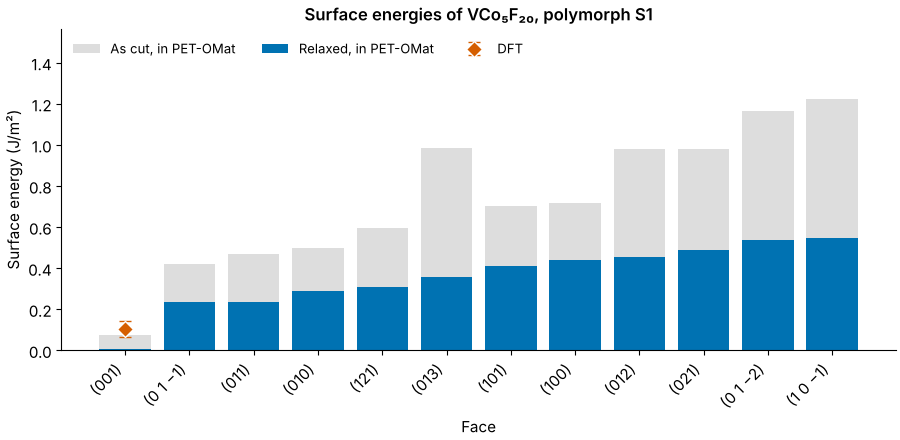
The energy of each face's best cut, before and after relaxing in PET-OMat, and in DFT for the faces that were run there, with their numerical errors where those are larger than the markers.

### Slabs in DFT

The face (001) is calculated in r²SCAN+rVV10+U, in VASP with a 600 eV cutoff. Each run starts from PET-OMat's slab. After each DFT point, the next geometry is the least of PET-OMat's energy with its slope corrected to DFT's forces, within 0.2 Å.

#### The (001) face

The slab has 52 atoms in 1 repeat of the crystal, and as cut is 12.1 Å thick between its outermost atoms, with 14.6 Å of vacuum. Its surface cell is 5.303 by 9.557 Å at 90.0°, with an area of 50.68 Å², and its k-mesh is 4×2×1. The cut breaks no bond of the crystal's first shells. For speed the projectors are applied in real space, here and in the crystal's run. Its two sides differ, so a dipole correction is applied, and the energy is the mean of the two. The 24 atoms nearest the middle are held.

The crystal itself is calculated first, in a cell with the same surface vectors and a 4×2×2 mesh, so that errors of the mesh cancel. VASP printed:

```
  FREE ENERGIE OF THE ION-ELECTRON SYSTEM (eV)
  ---------------------------------------------------
  free  energy   TOTEN  =      -391.93409883 eV

  energy  without entropy=     -391.93409883  energy(sigma->0) =     -391.93409883

 POSITION                                       TOTAL-FORCE (eV/Angst)
 -----------------------------------------------------------------------------------
      3.33526     10.71526      9.18227        -0.007605     -0.089814     -0.094885
      5.30352      7.53245      7.99424         0.063011      0.115973      0.038020
      1.43435      7.56915     10.29851        -0.001307     -0.079631     -0.228710
      3.11098     10.02639      4.50980         0.080354      0.035918      0.102645
      3.76337      7.67793      5.56458        -0.056482      0.043112     -0.111835
      2.36794      2.70630      3.22283        -0.064130     -0.029213      0.150085
      3.04229      4.72559      1.96761         0.018148     -0.021916      0.024779
      0.35808      6.33073      2.00205         0.010111      0.013741      0.025308
      1.92576      1.22431      6.81559        -0.004175      0.127122     -0.173667
      2.24676      9.89683     11.49662        -0.099702      0.041927     -0.071411
      5.98692      9.92103      9.18125        -0.011067      0.082439     -0.092074
      5.56829      8.29362     12.68345        -0.020156     -0.070674      0.117454
      2.63823      8.31031      8.07128         0.035088     -0.037393     -0.069849
      1.11527      8.24083      5.60277        -0.077149     -0.014350     -0.134568
      0.45552      1.04822      4.50890         0.079337     -0.026582      0.101470
      4.82956      3.61530      3.30093         0.049025      0.058583      0.171059
      4.23651      1.51787      2.12999         0.006820      0.007236      0.028220
      2.15694      7.45565      3.30399         0.053509     -0.059266      0.183958
      4.57767      9.86371      6.83112        -0.006835     -0.142221     -0.143664
      4.90141     10.73665     11.49238        -0.113593     -0.029839     -0.079441
      3.29078      5.88547      9.17530        -0.021409     -0.052426     -0.061096
      5.28386      2.77054      8.04630         0.053828      0.026535     -0.065265
      1.57537      2.60782     10.22017        -0.046898     -0.052281     -0.250202
      3.08533      5.27680      4.61404         0.084880      0.010192      0.106412
      3.76458      2.84434      5.58509        -0.078456      0.014574     -0.134118
      1.55025      9.53954      2.15284         0.003945     -0.009610      0.039147
      2.21210      7.52767      0.73370        -0.079497      0.025545      0.090157
      2.53716      2.65599      0.62625         0.068064      0.030649      0.083966
      1.90175      6.05445      6.90205         0.061338      0.157044     -0.125329
      4.09770      3.50648     10.28113         0.000493      0.085324     -0.237901
      5.94178      5.19038      9.17105        -0.016969      0.063104     -0.063774
      4.23204      8.47043     10.24160        -0.059125      0.059709     -0.282686
      2.64934      3.54675      7.98377         0.065617     -0.116123      0.037537
      1.11691      3.40551      5.54033        -0.067929     -0.035545     -0.112948
      5.73597      5.81266      4.62812         0.079502     -0.016816      0.096233
      5.08595      8.41652      0.69724         0.074244     -0.026943      0.113089
      4.99201      8.34831      3.26180        -0.069428      0.039573      0.174322
      4.95675      3.52952      0.74468        -0.056024     -0.029120      0.079713
      4.54962      5.03265      6.89273         0.058460     -0.159358     -0.128400
      2.90398      2.79937     12.63178        -0.024682      0.064636      0.122261
      3.68190      3.12732      1.78970        -0.021539      0.010547     -0.367137
      0.97037      7.93998      1.82085        -0.004907      0.014321     -0.445570
      1.65336      6.73172      8.65173        -0.076768     -0.045950      0.220786
      4.78085      9.11870      4.99757        -0.029641      0.047651      0.072838
      5.84015      9.09020     11.18703         0.250607      0.020804      0.111513
      4.30643      9.07433      8.48214        -0.038954     -0.027931      0.321410
      2.13036      1.96612      4.96815        -0.023582     -0.082724      0.078748
      1.64692      2.00297      8.46623        -0.056025      0.037211      0.308584
      4.74329      4.33634      5.08720        -0.050505      0.070475      0.062002
      3.19698     11.53714     11.15092         0.239229     -0.028947      0.126832
      4.30406      4.34772      8.63646        -0.089074      0.047810      0.226250
      2.09276      6.74806      5.09746        -0.061996     -0.067079      0.059734
 -----------------------------------------------------------------------------------
    total drift:                               -0.015661     -0.012690      0.070432
```

Its 52 atoms have −391.9341 eV, or −7.53719 eV each, and its largest force is 0.446 eV/Å. Those leftover forces are taken off the slab's, and the work that they do is added back to its energy, so that only the face moves the atoms.

The slab's point 1:

```
       N       E                     dE             d eps       ncg     rms          rms(c)
DAV:   1    -0.391680422176E+03   -0.39168E+03   -0.10263E+01 13410   0.822E+01    0.915E+00
DAV:   2    -0.390776770955E+03    0.90365E+00   -0.24932E+00 13080   0.482E+01    0.362E+00
DAV:   3    -0.390659591458E+03    0.11718E+00   -0.10016E+00 14250   0.241E+01    0.182E+00
DAV:   4    -0.390646843850E+03    0.12748E-01   -0.20638E-01 14385   0.569E+00    0.133E+00
DAV:   5    -0.390624434938E+03    0.22409E-01   -0.73911E-02 13440   0.407E+00    0.675E-01
DAV:   6    -0.390623859933E+03    0.57501E-03   -0.59229E-02 14295   0.276E+00    0.410E-01
DAV:   7    -0.390624651146E+03   -0.79121E-03   -0.17173E-02 13065   0.169E+00    0.259E-01
DAV:   8    -0.390624899509E+03   -0.24836E-03   -0.57209E-03 14385   0.110E+00    0.177E-01
DAV:   9    -0.390625454613E+03   -0.55510E-03   -0.27057E-03 14265   0.711E-01    0.161E-01
DAV:  10    -0.390626457116E+03   -0.10025E-02   -0.79159E-04 14085   0.915E-01    0.144E-01
DAV:  11    -0.390627662139E+03   -0.12050E-02   -0.10802E-03 13515   0.964E-01    0.136E-01
DAV:  12    -0.390629010251E+03   -0.13481E-02   -0.10400E-03 13245   0.972E-01    0.129E-01
DAV:  13    -0.390630584324E+03   -0.15741E-02   -0.11549E-03 13710   0.119E+00    0.123E-01
DAV:  14    -0.390632917526E+03   -0.23332E-02   -0.36129E-03 13695   0.251E+00    0.116E-01
DAV:  15    -0.390634514080E+03   -0.15966E-02   -0.43786E-03 14250   0.152E+00    0.996E-02
DAV:  16    -0.390635582203E+03   -0.10681E-02   -0.16875E-03 12915   0.990E-01    0.871E-02
DAV:  17    -0.390636635454E+03   -0.10533E-02   -0.25971E-03 14175   0.200E+00    0.874E-02
DAV:  18    -0.390637655368E+03   -0.10199E-02   -0.23099E-03 13380   0.117E+00    0.772E-02
DAV:  19    -0.390638471637E+03   -0.81627E-03   -0.14738E-03 13695   0.145E+00    0.763E-02
DAV:  20    -0.390639212423E+03   -0.74079E-03   -0.26749E-03 13845   0.173E+00    0.726E-02
DAV:  21    -0.390639981835E+03   -0.76941E-03   -0.16114E-03 13350   0.540E-01    0.573E-02
DAV:  22    -0.390640414322E+03   -0.43249E-03   -0.11164E-03 12855   0.124E+00    0.552E-02
DAV:  23    -0.390640759398E+03   -0.34508E-03   -0.92196E-04 13020   0.602E-01    0.484E-02
DAV:  24    -0.390640998083E+03   -0.23869E-03   -0.35439E-04 11430   0.427E-01    0.418E-02
DAV:  25    -0.390641166101E+03   -0.16802E-03   -0.49144E-04 11865   0.727E-01    0.399E-02
DAV:  26    -0.390641373256E+03   -0.20715E-03   -0.68889E-04 12900   0.676E-01    0.363E-02
DAV:  27    -0.390641539664E+03   -0.16641E-03   -0.71389E-04 12795   0.842E-01    0.353E-02
DAV:  28    -0.390641770412E+03   -0.23075E-03   -0.64970E-04 12555   0.629E-01    0.317E-02
DAV:  29    -0.390641944536E+03   -0.17412E-03   -0.29785E-04 11070   0.538E-01    0.304E-02
DAV:  30    -0.390642163229E+03   -0.21869E-03   -0.35409E-04 10275   0.402E-01    0.271E-02
DAV:  31    -0.390642353827E+03   -0.19060E-03   -0.52264E-04 11790   0.639E-01    0.289E-02
DAV:  32    -0.390642509051E+03   -0.15522E-03   -0.27783E-04  9855   0.272E-01    0.225E-02
DAV:  33    -0.390642592127E+03   -0.83076E-04   -0.74087E-05  8355   0.259E-01    0.190E-02
DAV:  34    -0.390642623450E+03   -0.31322E-04   -0.10405E-04  9300   0.232E-01    0.178E-02
DAV:  35    -0.390642621845E+03    0.16045E-05   -0.21488E-04  9825   0.437E-01    0.190E-02
DAV:  36    -0.390642689835E+03   -0.67990E-04   -0.38613E-04 10965   0.269E-01    0.172E-02
DAV:  37    -0.390642722206E+03   -0.32371E-04   -0.89043E-05  9345   0.246E-01    0.147E-02
DAV:  38    -0.390642763236E+03   -0.41030E-04   -0.93626E-05  7605   0.177E-01    0.133E-02
DAV:  39    -0.390642800832E+03   -0.37596E-04   -0.83726E-05  8820   0.276E-01    0.123E-02
DAV:  40    -0.390642819327E+03   -0.18495E-04   -0.18558E-04 10110   0.315E-01    0.116E-02
DAV:  41    -0.390642851696E+03   -0.32369E-04   -0.19213E-04  9090   0.145E-01    0.760E-03
DAV:  42    -0.390642867434E+03   -0.15738E-04   -0.49707E-05  8565   0.212E-01    0.781E-03
DAV:  43    -0.390642870522E+03   -0.30884E-05   -0.68013E-05  9000   0.271E-01
   1 F= -.39064287E+03 E0= -.39064287E+03  d E =-.124285E-13  mag=     0.0000

  FREE ENERGIE OF THE ION-ELECTRON SYSTEM (eV)
  ---------------------------------------------------
  free  energy   TOTEN  =      -390.64287052 eV

  energy  without entropy=     -390.64287052  energy(sigma->0) =     -390.64287052

 dipolmoment           0.000000      0.000000      0.569877 electrons x Angstroem

 POSITION                                       TOTAL-FORCE (eV/Angst)
 -----------------------------------------------------------------------------------
      2.80557      2.08853      7.20680         0.243866      0.692513      0.517817
      0.17300      8.60704      6.94072         0.054862     -0.435389      0.785940
      1.99475      6.87873      7.38452        -0.511496      0.654107      0.482822
      4.62716      3.97070      7.17570        -0.277073     -0.548680      0.549795
      2.48869      4.40592      8.39339         0.511926     -0.460096      0.017131
      4.96744      6.57988      8.43723         0.675200      0.491451      0.032567
      4.78532      1.79414      8.65468        -0.483873      0.366274     -0.110274
      1.82139      9.28148      8.61165        -0.242265     -0.309645     -0.102866
      2.50352      2.46909      9.79683        -0.006876     -0.007191      0.068691
      5.06447      8.53930      9.80040        -0.042922     -0.028828      0.056978
      4.64849      3.88839      9.81751        -0.023298     -0.048599     -0.041931
      1.95512      7.20453      9.85455        -0.011028      0.015469     -0.040772
      0.45552      1.04822     11.16264         0.203911      0.198307      0.129967
      3.10921      0.46983     11.16355         0.249804     -0.328085      0.162989
      3.08533      5.27680     11.26779         0.014480      0.053377      0.115587
      0.43257      5.81266     11.28187        -0.061074     -0.132574      0.108660
      1.11691      3.40551     12.19408        -0.087861     -0.033569     -0.425981
      3.76337      7.67793     12.21833        -0.042710      0.057320     -0.415235
      3.76458      2.84434     12.23884         0.012102      0.085243     -0.362584
      1.11527      8.24083     12.25651        -0.046262     -0.041898     -0.348776
      1.92576      1.22431     13.46933         0.038988      0.147151     -0.561782
      4.57590      0.30715     13.48486         0.039116     -0.156294     -0.524786
      4.54962      5.03265     13.54648         0.130691     -0.193003     -0.471701
      1.90175      6.05445     13.55579         0.129882      0.181365     -0.442697
      2.64934      3.54675     14.63751         0.067021     -0.101743     -0.072473
      5.30352      7.53245     14.64799         0.071502      0.092566     -0.070802
      5.28386      2.77054     14.70004         0.047197      0.041660     -0.173375
      2.63823      8.31031     14.72502         0.029295     -0.048189     -0.187012
      0.63873      5.18865     15.81994        -0.028851      0.065226     -0.143047
      3.29212      5.88497     15.82406        -0.044882     -0.051523     -0.138739
      0.67396      0.37366     15.83513        -0.002529      0.115957     -0.227440
      3.32381      1.15091     15.83907        -0.000396     -0.132828     -0.237872
      1.57654      2.60637     16.87939        -0.119587     -0.074577     -0.476680
      4.23588      8.47084     16.89601        -0.128399      0.083323     -0.480104
      4.09316      3.48989     16.93094         0.043808      0.227717     -0.467576
      1.43864      7.58288     16.94458         0.046454     -0.207166     -0.436412
      4.88325      1.16502     18.17650        -0.092472     -0.019578     -0.174620
      2.22863      0.35137     18.18297        -0.087708      0.023234     -0.186124
      2.90768      2.81064     19.31705         0.021650     -0.119058     -0.303684
      0.26108      8.24720     19.33851         0.015103      0.129162     -0.278386
      3.66446      3.10459      8.31096         0.000944     -0.020729     -0.215791
      0.89336      7.83115      8.31262         0.156476     -0.125613     -0.308031
      2.13036      1.96612     11.62189         0.044396     -0.245263      0.209793
      4.78085      9.11870     11.65132         0.062620      0.117863     -0.019655
      4.74329      4.33634     11.74095        -0.332091      0.306484      0.155464
      2.09276      6.74806     11.75121        -0.332888     -0.277243      0.177157
      1.64692      2.00297     15.11998        -0.062857      0.045608      0.935893
      4.30643      9.07433     15.13588        -0.061174     -0.014493      0.919764
      4.30406      4.34772     15.29021        -0.111184     -0.142337      0.800525
      1.65336      6.73172     15.30547        -0.089222      0.112388      0.726338
      3.18340      1.98100     17.83242         0.213218      0.127031      0.793080
      0.53359      9.08839     17.86146         0.206463     -0.126603      0.700254
 -----------------------------------------------------------------------------------
    total drift:                               -0.032857      0.014267     -0.012787
```

The slab's point 2:

```
       N       E                     dE             d eps       ncg     rms          rms(c)
DAV:   1    -0.189558152549E+03   -0.18956E+03   -0.81283E+03  9795   0.486E+02    0.740E+01
DAV:   2    -0.414594861488E+03   -0.22504E+03   -0.15353E+03 13830   0.411E+02    0.802E+01
DAV:   3    -0.408585494757E+03    0.60094E+01   -0.57626E+02 13860   0.172E+02    0.409E+01
DAV:   4    -0.401134903063E+03    0.74506E+01   -0.54554E+01 13980   0.112E+02    0.304E+01
DAV:   5    -0.398168438030E+03    0.29665E+01   -0.67832E+00 13905   0.438E+01    0.254E+01
DAV:   6    -0.394155923138E+03    0.40125E+01   -0.39617E+00 13710   0.451E+01    0.173E+01
DAV:   7    -0.394196801477E+03   -0.40878E-01   -0.17810E+00 14385   0.106E+01    0.157E+01
DAV:   8    -0.393384487980E+03    0.81231E+00   -0.57928E-01 13890   0.176E+01    0.129E+01
DAV:   9    -0.393250219932E+03    0.13427E+00   -0.36756E-01 14280   0.649E+00    0.119E+01
DAV:  10    -0.392494662768E+03    0.75556E+00   -0.32081E-01 12915   0.210E+01    0.910E+00
DAV:  11    -0.391748766044E+03    0.74590E+00   -0.85457E-01 13635   0.252E+01    0.518E+00
DAV:  12    -0.391503415098E+03    0.24535E+00   -0.62867E-01 14400   0.148E+01    0.409E+00
DAV:  13    -0.391314920979E+03    0.18849E+00   -0.32548E-01 14385   0.109E+01    0.265E+00
DAV:  14    -0.391220031837E+03    0.94889E-01   -0.16144E-01 14265   0.742E+00    0.206E+00
DAV:  15    -0.391149599403E+03    0.70432E-01   -0.11242E-01 14160   0.648E+00    0.126E+00
DAV:  16    -0.391120972948E+03    0.28626E-01   -0.11968E-01 14325   0.479E+00    0.661E-01
DAV:  17    -0.391120384652E+03    0.58830E-03   -0.70304E-02 14205   0.296E+00    0.561E-01
DAV:  18    -0.391115763615E+03    0.46210E-02   -0.16948E-02 14370   0.214E+00    0.289E-01
DAV:  19    -0.391114390892E+03    0.13727E-02   -0.13092E-02 14400   0.178E+00    0.218E-01
DAV:  20    -0.391115503705E+03   -0.11128E-02   -0.10154E-02 14370   0.825E-01    0.146E-01
DAV:  21    -0.391116128836E+03   -0.62513E-03   -0.15553E-03 14385   0.683E-01    0.128E-01
DAV:  22    -0.391116771880E+03   -0.64304E-03   -0.14057E-03 14160   0.465E-01    0.869E-02
DAV:  23    -0.391117187319E+03   -0.41544E-03   -0.50824E-04 13245   0.276E-01    0.721E-02
DAV:  24    -0.391117889189E+03   -0.70187E-03   -0.32222E-04 12750   0.369E-01    0.563E-02
DAV:  25    -0.391118318859E+03   -0.42967E-03   -0.33475E-04 13485   0.278E-01    0.471E-02
DAV:  26    -0.391118566088E+03   -0.24723E-03   -0.62467E-05  8100   0.216E-01    0.420E-02
DAV:  27    -0.391118726883E+03   -0.16079E-03   -0.22413E-04 10455   0.294E-01    0.372E-02
DAV:  28    -0.391118794780E+03   -0.67897E-04   -0.14730E-04  8250   0.184E-01    0.330E-02
DAV:  29    -0.391118796848E+03   -0.20685E-05   -0.26836E-05  6135   0.192E-01
   1 F= -.39111880E+03 E0= -.39111880E+03  d E =-.163184E-66  mag=     0.0015

  FREE ENERGIE OF THE ION-ELECTRON SYSTEM (eV)
  ---------------------------------------------------
  free  energy   TOTEN  =      -391.11879685 eV

  energy  without entropy=     -391.11879685  energy(sigma->0) =     -391.11879685

 dipolmoment           0.000000      0.000000      0.463304 electrons x Angstroem
```

The slab's point 3:

```
       N       E                     dE             d eps       ncg     rms          rms(c)
DAV:   1    -0.230451411582E+03   -0.23045E+03   -0.53430E+03  9345   0.370E+02    0.640E+01
DAV:   2    -0.398252879222E+03   -0.16780E+03   -0.11747E+03 13635   0.311E+02    0.508E+01
DAV:   3    -0.403842138685E+03   -0.55893E+01   -0.26727E+02 13875   0.144E+02    0.277E+01
DAV:   4    -0.399720470463E+03    0.41217E+01   -0.20771E+01 14355   0.435E+01    0.228E+01
DAV:   5    -0.395450253555E+03    0.42702E+01   -0.39937E+00 14235   0.240E+01    0.166E+01
DAV:   6    -0.393341576014E+03    0.21087E+01   -0.23076E+00 13440   0.272E+01    0.166E+01
DAV:   7    -0.393324942258E+03    0.16634E-01   -0.11237E+00 14370   0.751E+00    0.156E+01
DAV:   8    -0.393395447035E+03   -0.70505E-01   -0.28521E-01 14370   0.415E+00    0.185E+01
DAV:   9    -0.393379986397E+03    0.15461E-01   -0.73461E-02 14310   0.191E+00    0.189E+01
DAV:  10    -0.393362977883E+03    0.17009E-01   -0.31661E-02 14280   0.123E+00    0.190E+01
DAV:  11    -0.393349809413E+03    0.13168E-01   -0.42745E-02 14325   0.501E-01    0.190E+01
DAV:  12    -0.393403563858E+03   -0.53754E-01   -0.33916E-02 13620   0.107E+00    0.190E+01
DAV:  13    -0.393416187493E+03   -0.12624E-01   -0.77701E-02 13485   0.458E-01    0.188E+01
DAV:  14    -0.393467169607E+03   -0.50982E-01   -0.73272E-02 12960   0.522E-01    0.190E+01
DAV:  15    -0.393473674256E+03   -0.65046E-02   -0.55764E-02 13305   0.549E-01    0.189E+01
DAV:  16    -0.393628600301E+03   -0.15493E+00   -0.93991E-02 12855   0.195E+00    0.196E+01
DAV:  17    -0.393642967980E+03   -0.14368E-01   -0.36953E-02 13815   0.378E-01    0.199E+01
DAV:  18    -0.393658503774E+03   -0.15536E-01   -0.11514E-01 13875   0.299E-01    0.200E+01
DAV:  19    -0.393847156017E+03   -0.18865E+00   -0.45069E-01 12975   0.172E+00    0.252E+01
DAV:  20    -0.393676274002E+03    0.17088E+00   -0.21489E-01 12915   0.110E+00    0.220E+01
DAV:  21    -0.393574831665E+03    0.10144E+00   -0.29950E-01 13470   0.100E+00    0.208E+01
DAV:  22    -0.393727215498E+03   -0.15238E+00   -0.46105E-01 13725   0.177E+00    0.249E+01
DAV:  23    -0.393779993306E+03   -0.52778E-01   -0.87741E-02 12885   0.775E-01    0.269E+01
DAV:  24    -0.393817738430E+03   -0.37745E-01   -0.17590E-02 13575   0.686E-01    0.269E+01
DAV:  25    -0.393753833427E+03    0.63905E-01   -0.14660E-01 13425   0.284E+00    0.272E+01
DAV:  26    -0.393797897588E+03   -0.44064E-01   -0.23594E-02 13155   0.918E-01    0.280E+01
DAV:  27    -0.393494953064E+03    0.30294E+00   -0.36620E-01 13995   0.163E+00    0.240E+01
DAV:  28    -0.393256959130E+03    0.23799E+00   -0.12954E-01 13425   0.346E+00    0.228E+01
DAV:  29    -0.393284540593E+03   -0.27581E-01   -0.20585E-02 13965   0.854E-01    0.231E+01
DAV:  30    -0.393149006452E+03    0.13553E+00   -0.64170E-02 14205   0.135E+00    0.209E+01
DAV:  31    -0.393196260776E+03   -0.47254E-01   -0.15412E-01 13665   0.195E+00    0.242E+01
DAV:  32    -0.393194025788E+03    0.22350E-02   -0.16134E-02 13260   0.721E-01    0.243E+01
DAV:  33    -0.393140315740E+03    0.53710E-01   -0.42158E-03 13785   0.657E-01    0.240E+01
DAV:  34    -0.393168389867E+03   -0.28074E-01   -0.19938E-03 13470   0.381E-01    0.244E+01
DAV:  35    -0.393152764700E+03    0.15625E-01   -0.63259E-04 12990   0.165E-01    0.243E+01
DAV:  36    -0.393084148421E+03    0.68616E-01   -0.25818E-02 13635   0.222E+00    0.243E+01
DAV:  37    -0.392854052576E+03    0.23010E+00   -0.23305E-01 14250   0.271E+00    0.207E+01
DAV:  38    -0.392667291379E+03    0.18676E+00   -0.92815E-01 13455   0.109E+01    0.212E+01
DAV:  39    -0.393032287098E+03   -0.36500E+00   -0.13371E+00 13530   0.111E+01    0.229E+01
DAV:  40    -0.393082081854E+03   -0.49795E-01   -0.11577E-01 14250   0.226E+00    0.229E+01
DAV:  41    -0.393108313452E+03   -0.26232E-01   -0.25279E-02 14115   0.148E+00    0.226E+01
DAV:  42    -0.393451073879E+03   -0.34276E+00   -0.47584E-01 14070   0.835E+00    0.266E+01
DAV:  43    -0.393451575128E+03   -0.50125E-03   -0.89672E-02 13500   0.186E+00    0.257E+01
DAV:  44    -0.393351632182E+03    0.99943E-01   -0.37050E-02 14085   0.193E+00    0.255E+01
DAV:  45    -0.393343365001E+03    0.82672E-02   -0.61309E-03 14355   0.564E-01    0.256E+01
DAV:  46    -0.393465214451E+03   -0.12185E+00   -0.57525E-02 13935   0.280E+00    0.250E+01
DAV:  47    -0.401113679388E+03   -0.76485E+01   -0.14188E+01 12315   0.561E+01    0.453E+01
DAV:  48    -0.400835962601E+03    0.27772E+00   -0.43840E+00 14205   0.843E+00    0.386E+01
DAV:  49    -0.400897646300E+03   -0.61684E-01   -0.50400E-01 14055   0.487E+00    0.388E+01
DAV:  50    -0.400975458877E+03   -0.77813E-01   -0.71680E-02 14190   0.200E+00    0.388E+01
DAV:  51    -0.400841241184E+03    0.13422E+00   -0.44028E-02 13905   0.119E+00    0.388E+01
DAV:  52    -0.393495782775E+03    0.73455E+01   -0.15466E+01 11820   0.328E+01    0.245E+01
DAV:  53    -0.393630856634E+03   -0.13507E+00   -0.31222E+00 14235   0.203E+01    0.293E+01
DAV:  54    -0.393467183143E+03    0.16367E+00   -0.52453E-01 14220   0.534E+00    0.295E+01
DAV:  55    -0.391910121859E+03    0.15571E+01   -0.43573E-01 14040   0.680E+00    0.301E+01
DAV:  56    -0.392452483026E+03   -0.54236E+00   -0.11943E-01 14115   0.291E+00    0.298E+01
DAV:  57    -0.390052563107E+03    0.23999E+01   -0.12192E+00 13035   0.161E+01    0.252E+01
DAV:  58    -0.386196111670E+03    0.38565E+01   -0.47045E+00 13875   0.114E+01    0.211E+01
DAV:  59    -0.385244488722E+03    0.95162E+00   -0.99361E-01 14220   0.663E+00    0.242E+01
DAV:  60    -0.382942633570E+03    0.23019E+01   -0.62487E-01 13800   0.418E+00    0.239E+01
DAV:  61    -0.381912540888E+03    0.10301E+01   -0.35362E-01 14160   0.387E+00    0.248E+01
DAV:  62    -0.388021546073E+03   -0.61090E+01   -0.46955E+00 12990   0.154E+01    0.190E+01
DAV:  63    -0.388397218195E+03   -0.37567E+00   -0.22569E+00 14025   0.110E+01    0.177E+01
DAV:  64    -0.389129740534E+03   -0.73252E+00   -0.42602E-01 13335   0.137E+01    0.169E+01
DAV:  65    -0.389607339518E+03   -0.47760E+00   -0.43067E-01 14025   0.814E+00    0.163E+01
DAV:  66    -0.388506351530E+03    0.11010E+01   -0.45890E-01 14040   0.106E+01    0.169E+01
DAV:  67    -0.387866109537E+03    0.64024E+00   -0.51991E-01 13815   0.105E+01    0.154E+01
DAV:  68    -0.387565539687E+03    0.30057E+00   -0.23806E-01 14280   0.652E+00    0.148E+01
DAV:  69    -0.386768375173E+03    0.79716E+00   -0.32481E-01 14055   0.117E+01    0.144E+01
DAV:  70    -0.386730594587E+03    0.37781E-01   -0.31361E-01 14100   0.666E+00    0.135E+01
DAV:  71    -0.387837100360E+03   -0.11065E+01   -0.31873E+00 13995   0.963E+00    0.149E+01
DAV:  72    -0.389518035333E+03   -0.16809E+01   -0.86986E-01 14355   0.102E+01    0.112E+01
DAV:  73    -0.390277915544E+03   -0.75988E+00   -0.66956E-01 14175   0.110E+01    0.859E+00
DAV:  74    -0.390480455327E+03   -0.20254E+00   -0.25315E-01 14070   0.840E+00    0.783E+00
DAV:  75    -0.390542418261E+03   -0.61963E-01   -0.18483E-01 14340   0.544E+00    0.753E+00
DAV:  76    -0.390565298782E+03   -0.22881E-01   -0.12687E-01 14220   0.608E+00    0.750E+00
DAV:  77    -0.390555646905E+03    0.96519E-02   -0.97213E-02 13050   0.684E+00    0.764E+00
DAV:  78    -0.390576888465E+03   -0.21242E-01   -0.25294E-02 14385   0.209E+00    0.765E+00
DAV:  79    -0.390612447429E+03   -0.35559E-01   -0.22334E-02 13650   0.344E+00    0.738E+00
DAV:  80    -0.390665703064E+03   -0.53256E-01   -0.28754E-02 14190   0.392E+00    0.709E+00
DAV:  81    -0.390722159447E+03   -0.56456E-01   -0.35253E-02 14325   0.394E+00    0.680E+00
DAV:  82    -0.390805194598E+03   -0.83035E-01   -0.91499E-02 14235   0.532E+00    0.635E+00
DAV:  83    -0.390797096632E+03    0.80980E-02   -0.51284E-02 14175   0.439E+00    0.639E+00
DAV:  84    -0.390794310595E+03    0.27860E-02   -0.40901E-02 14400   0.301E+00    0.654E+00
DAV:  85    -0.390794108320E+03    0.20227E-03   -0.35661E-02 14250   0.356E+00    0.684E+00
DAV:  86    -0.390674238861E+03    0.11987E+00   -0.51563E-02 14370   0.463E+00    0.741E+00
DAV:  87    -0.390828259283E+03   -0.15402E+00   -0.62446E-02 14055   0.532E+00    0.635E+00
DAV:  88    -0.390838816578E+03   -0.10557E-01   -0.23805E-02 14325   0.372E+00    0.625E+00
DAV:  89    -0.390867167521E+03   -0.28351E-01   -0.22032E-02 14235   0.587E+00    0.619E+00
DAV:  90    -0.390893294494E+03   -0.26127E-01   -0.43172E-02 14250   0.724E+00    0.621E+00
DAV:  91    -0.390908618350E+03   -0.15324E-01   -0.84630E-02 14355   0.202E+00    0.621E+00
DAV:  92    -0.390871116026E+03    0.37502E-01   -0.38700E-02 13965   0.550E+00    0.631E+00
DAV:  93    -0.390921981662E+03   -0.50866E-01   -0.52404E-02 13800   0.640E+00    0.608E+00
DAV:  94    -0.390955946712E+03   -0.33965E-01   -0.29387E-02 14400   0.339E+00    0.571E+00
DAV:  95    -0.391009830086E+03   -0.53883E-01   -0.21375E-02 14310   0.355E+00    0.527E+00
DAV:  96    -0.391061251881E+03   -0.51422E-01   -0.18265E-02 14295   0.415E+00    0.473E+00
DAV:  97    -0.391120472090E+03   -0.59220E-01   -0.93519E-02 13770   0.153E+01    0.403E+00
DAV:  98    -0.391169512329E+03   -0.49040E-01   -0.15385E-01 14265   0.362E+00    0.387E+00
DAV:  99    -0.391186199949E+03   -0.16688E-01   -0.29880E-02 14175   0.222E+00    0.382E+00
DAV: 100    -0.391238085600E+03   -0.51886E-01   -0.13556E-02 13905   0.430E+00    0.364E+00
DAV: 101    -0.391266526003E+03   -0.28440E-01   -0.19521E-02 14370   0.279E+00    0.360E+00
DAV: 102    -0.391281978669E+03   -0.15453E-01   -0.92228E-02 13170   0.117E+01    0.320E+00
DAV: 103    -0.391282033757E+03   -0.55087E-04   -0.10535E-01 14130   0.540E+00    0.265E+00
DAV: 104    -0.391278785427E+03    0.32483E-02   -0.35769E-02 14220   0.448E+00    0.241E+00
DAV: 105    -0.391278267189E+03    0.51824E-03   -0.49757E-02 14400   0.342E+00    0.227E+00
DAV: 106    -0.391280238716E+03   -0.19715E-02   -0.21718E-02 14370   0.282E+00    0.219E+00
DAV: 107    -0.391300276570E+03   -0.20038E-01   -0.65004E-02 13110   0.136E+01    0.124E+00
DAV: 108    -0.391285750962E+03    0.14526E-01   -0.99118E-02 14325   0.297E+00    0.958E-01
DAV: 109    -0.391268973232E+03    0.16778E-01   -0.31029E-02 14175   0.270E+00    0.663E-01
DAV: 110    -0.391260489986E+03    0.84832E-02   -0.25015E-02 14340   0.188E+00    0.447E-01
DAV: 111    -0.391257822311E+03    0.26677E-02   -0.14698E-02 14400   0.122E+00    0.325E-01
DAV: 112    -0.391254675318E+03    0.31470E-02   -0.59031E-03 14100   0.207E+00    0.218E-01
DAV: 113    -0.391255104347E+03   -0.42903E-03   -0.88186E-03 14265   0.767E-01    0.176E-01
DAV: 114    -0.391255330610E+03   -0.22626E-03   -0.16319E-03 14295   0.420E-01    0.158E-01
DAV: 115    -0.391255430702E+03   -0.10009E-03   -0.48728E-04 13230   0.336E-01    0.129E-01
DAV: 116    -0.391255604079E+03   -0.17338E-03   -0.37248E-04 13485   0.352E-01    0.108E-01
DAV: 117    -0.391255817332E+03   -0.21325E-03   -0.20486E-04  9855   0.405E-01    0.838E-02
DAV: 118    -0.391256001083E+03   -0.18375E-03   -0.65989E-04 12495   0.274E-01    0.623E-02
DAV: 119    -0.391256100249E+03   -0.99166E-04   -0.21257E-04 10200   0.188E-01    0.499E-02
DAV: 120    -0.391256247610E+03   -0.14736E-03   -0.37598E-05  6660   0.236E-01    0.335E-02
DAV: 121    -0.391256335693E+03   -0.88083E-04   -0.23739E-04 10515   0.166E-01    0.202E-02
DAV: 122    -0.391256371619E+03   -0.35926E-04   -0.92825E-05  8460   0.116E-01    0.147E-02
DAV: 123    -0.391256405264E+03   -0.33645E-04   -0.10909E-05  5205   0.846E-02    0.127E-02
DAV: 124    -0.391256431066E+03   -0.25802E-04   -0.12158E-05  5370   0.767E-02    0.120E-02
DAV: 125    -0.391256448421E+03   -0.17355E-04   -0.10968E-05  5190   0.817E-02    0.111E-02
DAV: 126    -0.391256475153E+03   -0.26732E-04   -0.17449E-05  5460   0.977E-02    0.916E-03
DAV: 127    -0.391256482353E+03   -0.71999E-05   -0.49487E-05  6015   0.116E-01
   1 F= -.39125648E+03 E0= -.39125648E+03  d E =-.313236E-19  mag=     0.0002

  FREE ENERGIE OF THE ION-ELECTRON SYSTEM (eV)
  ---------------------------------------------------
  free  energy   TOTEN  =      -391.25648235 eV

  energy  without entropy=     -391.25648235  energy(sigma->0) =     -391.25648235

 dipolmoment           0.000000      0.000000      0.537556 electrons x Angstroem
```

The slab's point 4, which is its lowest:

```
       N       E                     dE             d eps       ncg     rms          rms(c)
DAV:   1    -0.221629066773E+03   -0.22163E+03   -0.68088E+03  9765   0.406E+02    0.679E+01
DAV:   2    -0.400080831472E+03   -0.17845E+03   -0.12633E+03 13710   0.344E+02    0.580E+01
DAV:   3    -0.406541619928E+03   -0.64608E+01   -0.45706E+02 14040   0.160E+02    0.304E+01
DAV:   4    -0.401202775663E+03    0.53388E+01   -0.25886E+01 14325   0.511E+01    0.254E+01
DAV:   5    -0.400344769081E+03    0.85801E+00   -0.45836E+00 14400   0.179E+01    0.240E+01
DAV:   6    -0.395336631958E+03    0.50081E+01   -0.23703E+00 13365   0.243E+01    0.170E+01
DAV:   7    -0.393246984476E+03    0.20896E+01   -0.24442E+00 13560   0.292E+01    0.114E+01
DAV:   8    -0.392493219969E+03    0.75376E+00   -0.16551E+00 14295   0.246E+01    0.806E+00
DAV:   9    -0.392448139745E+03    0.45080E-01   -0.43449E-01 14385   0.554E+00    0.769E+00
DAV:  10    -0.392204079636E+03    0.24406E+00   -0.11325E-01 14145   0.928E+00    0.669E+00
DAV:  11    -0.391697000291E+03    0.50708E+00   -0.33386E-01 13005   0.262E+01    0.466E+00
DAV:  12    -0.391497918054E+03    0.19908E+00   -0.54243E-01 14400   0.912E+00    0.292E+00
DAV:  13    -0.391457708047E+03    0.40210E-01   -0.17292E-01 14385   0.460E+00    0.255E+00
DAV:  14    -0.391324102775E+03    0.13361E+00   -0.86113E-02 13275   0.766E+00    0.123E+00
DAV:  15    -0.391302906856E+03    0.21196E-01   -0.15187E-01 14385   0.453E+00    0.802E-01
DAV:  16    -0.391291225578E+03    0.11681E-01   -0.47557E-02 14385   0.268E+00    0.631E-01
DAV:  17    -0.391285274566E+03    0.59510E-02   -0.21698E-02 14325   0.226E+00    0.612E-01
DAV:  18    -0.391275462681E+03    0.98119E-02   -0.11353E-02 14055   0.196E+00    0.289E-01
DAV:  19    -0.391273986083E+03    0.14766E-02   -0.13251E-02 14340   0.133E+00    0.235E-01
DAV:  20    -0.391273798660E+03    0.18742E-03   -0.51411E-03 14355   0.799E-01    0.198E-01
DAV:  21    -0.391273533548E+03    0.26511E-03   -0.17679E-03 14145   0.819E-01    0.150E-01
DAV:  22    -0.391273535143E+03   -0.15952E-05   -0.13854E-03 14355   0.658E-01    0.123E-01
DAV:  23    -0.391273762510E+03   -0.22737E-03   -0.66323E-04 13935   0.879E-01    0.970E-02
DAV:  24    -0.391273857826E+03   -0.95316E-04   -0.90168E-04 13815   0.889E-01    0.800E-02
DAV:  25    -0.391274086095E+03   -0.22827E-03   -0.17359E-03 14265   0.580E-01    0.775E-02
DAV:  26    -0.391274203259E+03   -0.11716E-03   -0.50868E-04 13620   0.453E-01    0.620E-02
DAV:  27    -0.391274227432E+03   -0.24172E-04   -0.36556E-04 12510   0.114E+00    0.472E-02
DAV:  28    -0.391274353111E+03   -0.12568E-03   -0.11018E-03 13470   0.357E-01    0.418E-02
DAV:  29    -0.391274430883E+03   -0.77771E-04   -0.22111E-04 11970   0.253E-01    0.401E-02
DAV:  30    -0.391274510394E+03   -0.79512E-04   -0.11178E-04  9120   0.480E-01    0.417E-02
DAV:  31    -0.391274669152E+03   -0.15876E-03   -0.22223E-04 10350   0.390E-01    0.423E-02
DAV:  32    -0.391274939077E+03   -0.26992E-03   -0.55828E-04 12135   0.556E-01    0.447E-02
DAV:  33    -0.391275040777E+03   -0.10170E-03   -0.22675E-04  9765   0.165E-01    0.416E-02
DAV:  34    -0.391275150448E+03   -0.10967E-03   -0.25229E-05  6855   0.221E-01    0.371E-02
DAV:  35    -0.391275310324E+03   -0.15988E-03   -0.45230E-04 11535   0.728E-01    0.408E-02
DAV:  36    -0.391275394887E+03   -0.84562E-04   -0.28801E-04 13050   0.994E-02    0.366E-02
DAV:  37    -0.391275400286E+03   -0.53992E-05   -0.13384E-05  6405   0.480E-02
   1 F= -.39127540E+03 E0= -.39127540E+03  d E =-.142480E-60  mag=    -0.0023

  FREE ENERGIE OF THE ION-ELECTRON SYSTEM (eV)
  ---------------------------------------------------
  free  energy   TOTEN  =      -391.27540029 eV

  energy  without entropy=     -391.27540029  energy(sigma->0) =     -391.27540029

 dipolmoment           0.000000      0.000000      0.475878 electrons x Angstroem

 POSITION                                       TOTAL-FORCE (eV/Angst)
 -----------------------------------------------------------------------------------
      2.56525      2.68853      7.19124         0.008950     -0.078237      0.271166
      5.11154      8.26582      7.19762         0.059652      0.048696      0.248652
      2.22304      7.47873      7.49368        -0.103418     -0.040332     -0.017569
      4.97692      3.43810      7.43036        -0.049506      0.065109      0.063455
      3.08869      4.72366      8.58145        -0.067410     -0.114808      0.030713
      0.26403      6.30860      8.68689         0.085832      0.103119     -0.011281
      4.18532      1.46040      8.75758        -0.102194      0.038528      0.045114
      1.40777      0.00771      8.66987         0.006725     -0.046684      0.104868
      2.33701      2.69899      9.83439        -0.042856     -0.033674      0.169211
      4.93539      8.36823      9.87076        -0.044610      0.041552      0.171894
      4.79789      3.56375      9.95454         0.053963      0.077881      0.195407
      2.08652      7.50942      9.96388         0.051045     -0.077915      0.190352
      0.45552      1.04822     11.16264         0.080382     -0.076899     -0.000276
      3.10921      0.46983     11.16355         0.026412      0.097949      0.002286
      3.08533      5.27680     11.26779         0.070567      0.045791     -0.034132
      0.43257      5.81266     11.28187         0.060493     -0.062931      0.021393
      1.11691      3.40551     12.19408        -0.022614     -0.067715     -0.246289
      3.76337      7.67793     12.21833        -0.023489      0.064096     -0.249222
      3.76458      2.84434     12.23884        -0.147074     -0.006345     -0.220053
      1.11527      8.24083     12.25651        -0.164615      0.014911     -0.197502
      1.92576      1.22431     13.46933         0.034860      0.136343     -0.583322
      4.57590      0.30715     13.48486         0.037211     -0.152947     -0.550985
      4.54962      5.03265     13.54648         0.081862     -0.148912     -0.502483
      1.90175      6.05445     13.55579         0.088071      0.145704     -0.499727
      2.64934      3.54675     14.63751         0.083526     -0.067812     -0.068220
      5.30352      7.53245     14.64799         0.090100      0.066138     -0.060219
      5.28386      2.77054     14.70004         0.023181      0.059127     -0.162725
      2.63823      8.31031     14.72502         0.008421     -0.063502     -0.173462
      0.64239      5.18547     15.79866        -0.026500      0.044729     -0.041487
      3.29431      5.89456     15.80215        -0.008237     -0.069353     -0.046825
      0.68057      0.36571     15.80761        -0.010652      0.082635     -0.071931
      3.33119      1.15727     15.81021        -0.014618     -0.078793     -0.078410
      1.56769      2.60792     16.86013        -0.017149     -0.058761     -0.204502
      4.22742      8.47156     16.88127        -0.031235      0.061526     -0.242258
      4.08397      3.51086     16.92204         0.000093      0.051439     -0.192523
      1.42866      7.57203     16.94032         0.002148     -0.080053     -0.217658
      4.89114      1.18913     18.12623        -0.106609     -0.035251     -0.056127
      2.23879      0.34062     18.12911        -0.096657      0.035105     -0.052392
      2.84072      2.83147     19.27616        -0.001524      0.052221      0.153951
      0.19507      8.28665     19.31764         0.003485     -0.063675      0.127310
      3.65269      3.08672      8.44834         0.192161      0.105291     -0.438854
      0.89500      7.91432      8.47226         0.152380     -0.088814     -0.498702
      2.13036      1.96612     11.62189        -0.044507     -0.101836      0.458641
      4.78085      9.11870     11.65132        -0.032572      0.086640      0.442295
      4.74329      4.33634     11.74095        -0.068248      0.081763      0.369446
      2.09276      6.74806     11.75121        -0.122451     -0.091426      0.405218
      1.64692      2.00297     15.11998        -0.047591      0.008553      0.597531
      4.30643      9.07433     15.13588        -0.088797      0.025301      0.601402
      4.30406      4.34772     15.29021        -0.115917     -0.098404      0.466645
      1.65336      6.73172     15.30547        -0.098458      0.135249      0.447825
      3.18323      1.98965     17.83258         0.197410     -0.000521      0.050818
      0.53300      9.09103     17.85197         0.200581      0.030202      0.083542
 -----------------------------------------------------------------------------------
    total drift:                                0.004051      0.016474      0.062717

 magnetization (x)

# of ion       s       p       d       f       tot
--------------------------------------------------
    1        0.000   0.001  -0.000   0.000   0.001
    2       -0.000  -0.001   0.000   0.000  -0.001
    3        0.000   0.000  -0.000   0.000   0.000
    4       -0.000  -0.000   0.000   0.000  -0.000
    5       -0.000  -0.002  -0.000   0.000  -0.002
    6        0.000   0.002   0.000   0.000   0.002
    7       -0.000  -0.000   0.000   0.000  -0.000
    8        0.000   0.000  -0.000   0.000   0.000
    9       -0.004  -0.067  -0.001   0.000  -0.071
   10        0.004   0.066   0.001   0.000   0.070
   11        0.003   0.063   0.001   0.000   0.067
   12       -0.003  -0.063  -0.001   0.000  -0.067
   13        0.001   0.071   0.001   0.000   0.073
   14       -0.001  -0.071  -0.001   0.000  -0.073
   15       -0.001  -0.069  -0.001   0.000  -0.071
   16        0.001   0.070   0.001   0.000   0.072
   17       -0.001  -0.073  -0.001   0.000  -0.075
   18        0.001   0.072   0.001   0.000   0.073
   19        0.001   0.059   0.001   0.000   0.060
   20       -0.001  -0.058  -0.001   0.000  -0.059
   21        0.001   0.046   0.001   0.000   0.049
   22       -0.001  -0.044  -0.001   0.000  -0.046
   23       -0.001  -0.011  -0.001   0.000  -0.013
   24        0.001   0.010   0.001   0.000   0.011
   25        0.000   0.023   0.000   0.000   0.023
   26       -0.000  -0.024  -0.000   0.000  -0.024
   27        0.000   0.028   0.000   0.000   0.029
   28       -0.000  -0.029  -0.000   0.000  -0.030
   29        0.000  -0.002   0.000   0.000  -0.002
   30        0.000   0.006   0.000   0.000   0.006
   31       -0.002  -0.027  -0.000   0.000  -0.029
   32        0.002   0.027   0.000   0.000   0.029
   33        0.007   0.201   0.002   0.000   0.210
   34       -0.007  -0.200  -0.002   0.000  -0.208
   35       -0.001  -0.096  -0.001   0.000  -0.098
   36        0.001   0.093   0.001   0.000   0.095
   37       -0.000   0.004   0.000   0.000   0.004
   38        0.000  -0.004  -0.000   0.000  -0.004
   39        0.005   0.337   0.001   0.000   0.344
   40       -0.005  -0.338  -0.001   0.000  -0.345
   41       -0.000  -0.000   0.000  -0.000   0.000
   42        0.000   0.000  -0.001   0.000  -0.001
   43       -0.008  -0.003  -3.344   0.001  -3.355
   44        0.008   0.003   3.345  -0.001   3.355
   45        0.008   0.003   3.344  -0.001   3.354
   46       -0.008  -0.003  -3.344   0.001  -3.355
   47        0.008   0.007   3.334  -0.000   3.347
   48       -0.008  -0.007  -3.334   0.000  -3.348
   49       -0.006  -0.004  -3.344   0.001  -3.353
   50        0.006   0.004   3.344  -0.001   3.353
   51        0.008   0.020   3.258   0.000   3.286
   52       -0.008  -0.020  -3.257  -0.000  -3.285
--------------------------------------------------
tot          0.000   0.000  -0.000  -0.000   0.000
```

The slab's point 5:

```
       N       E                     dE             d eps       ncg     rms          rms(c)
DAV:   1    -0.244806466800E+03   -0.24481E+03   -0.66605E+03  9855   0.386E+02    0.573E+01
DAV:   2    -0.391558176924E+03   -0.14675E+03   -0.11066E+03 13680   0.314E+02    0.501E+01
DAV:   3    -0.399054250473E+03   -0.74961E+01   -0.25808E+02 13770   0.148E+02    0.245E+01
DAV:   4    -0.396847216395E+03    0.22070E+01   -0.21965E+01 14340   0.441E+01    0.201E+01
DAV:   5    -0.394241698486E+03    0.26055E+01   -0.38951E+00 14175   0.223E+01    0.151E+01
DAV:   6    -0.392683474414E+03    0.15582E+01   -0.19621E+00 13890   0.257E+01    0.141E+01
DAV:   7    -0.392650108229E+03    0.33366E-01   -0.15251E+00 14190   0.749E+00    0.993E+00
DAV:   8    -0.392286556765E+03    0.36355E+00   -0.33517E-01 13725   0.159E+01    0.805E+00
DAV:   9    -0.391775076810E+03    0.51148E+00   -0.50898E-01 13530   0.238E+01    0.535E+00
DAV:  10    -0.391444030106E+03    0.33105E+00   -0.57793E-01 14370   0.204E+01    0.302E+00
DAV:  11    -0.391357602767E+03    0.86427E-01   -0.44654E-01 14385   0.794E+00    0.199E+00
DAV:  12    -0.391335943282E+03    0.21659E-01   -0.15972E-01 14175   0.459E+00    0.151E+00
DAV:  13    -0.391283212886E+03    0.52730E-01   -0.43054E-02 14100   0.539E+00    0.795E-01
DAV:  14    -0.391280340948E+03    0.28719E-02   -0.99184E-02 14325   0.292E+00    0.622E-01
DAV:  15    -0.391276557227E+03    0.37837E-02   -0.20549E-02 14400   0.167E+00    0.472E-01
DAV:  16    -0.391271153641E+03    0.54036E-02   -0.69321E-03 14340   0.195E+00    0.316E-01
DAV:  17    -0.391271192359E+03   -0.38718E-04   -0.14491E-02 14340   0.129E+00    0.180E-01
DAV:  18    -0.391272285447E+03   -0.10931E-02   -0.70748E-03 14385   0.806E-01    0.133E-01
DAV:  19    -0.391273268790E+03   -0.98334E-03   -0.19070E-03 14355   0.600E-01    0.998E-02
DAV:  20    -0.391274239210E+03   -0.97042E-03   -0.12827E-03 13800   0.415E-01    0.854E-02
DAV:  21    -0.391274893706E+03   -0.65450E-03   -0.39374E-04 13080   0.286E-01    0.822E-02
DAV:  22    -0.391275479613E+03   -0.58591E-03   -0.20347E-04 11550   0.280E-01    0.725E-02
DAV:  23    -0.391275778441E+03   -0.29883E-03   -0.14957E-04 10530   0.206E-01    0.704E-02
DAV:  24    -0.391276108659E+03   -0.33022E-03   -0.23822E-04 10365   0.487E-01    0.603E-02
DAV:  25    -0.391276185371E+03   -0.76712E-04   -0.33348E-04 11550   0.211E-01    0.571E-02
DAV:  26    -0.391276220421E+03   -0.35049E-04   -0.65963E-05  7890   0.147E-01    0.548E-02
DAV:  27    -0.391276112797E+03    0.10762E-03   -0.23914E-04  9495   0.539E-01    0.485E-02
DAV:  28    -0.391276106062E+03    0.67349E-05   -0.19562E-04  9045   0.197E-01    0.444E-02
DAV:  29    -0.391276155756E+03   -0.49694E-04   -0.66771E-05  7575   0.147E-01    0.423E-02
DAV:  30    -0.391276234421E+03   -0.78665E-04   -0.12890E-04  8535   0.400E-01    0.392E-02
DAV:  31    -0.391276282353E+03   -0.47932E-04   -0.30346E-04 10140   0.424E-01    0.354E-02
DAV:  32    -0.391276408894E+03   -0.12654E-03   -0.44664E-04 10215   0.283E-01    0.306E-02
DAV:  33    -0.391276459567E+03   -0.50674E-04   -0.13834E-04  8805   0.228E-01    0.268E-02
DAV:  34    -0.391276626811E+03   -0.16724E-03   -0.16230E-04  9075   0.449E-01    0.220E-02
DAV:  35    -0.391276710439E+03   -0.83628E-04   -0.29153E-04  9840   0.297E-01    0.165E-02
DAV:  36    -0.391276815473E+03   -0.10503E-03   -0.27147E-04 11175   0.114E-01    0.126E-02
DAV:  37    -0.391276841639E+03   -0.26167E-04   -0.14934E-05  5850   0.118E-01    0.965E-03
DAV:  38    -0.391276859455E+03   -0.17816E-04   -0.23965E-05  6375   0.950E-02    0.802E-03
DAV:  39    -0.391276867292E+03   -0.78371E-05   -0.11929E-05  5490   0.917E-02
   1 F= -.39127687E+03 E0= -.39127687E+03  d E =-.245216E-27  mag=    -0.0004

  FREE ENERGIE OF THE ION-ELECTRON SYSTEM (eV)
  ---------------------------------------------------
  free  energy   TOTEN  =      -391.27686729 eV

  energy  without entropy=     -391.27686729  energy(sigma->0) =     -391.27686729

 dipolmoment           0.000000      0.000000      0.545887 electrons x Angstroem
```

The slab's point 6:

```
       N       E                     dE             d eps       ncg     rms          rms(c)
DAV:   1    -0.209033652136E+03   -0.20903E+03   -0.69787E+03 10065   0.409E+02    0.736E+01
DAV:   2    -0.414130958064E+03   -0.20510E+03   -0.14179E+03 13605   0.370E+02    0.788E+01
DAV:   3    -0.411071084197E+03    0.30599E+01   -0.56868E+02 14025   0.166E+02    0.383E+01
DAV:   4    -0.402526606485E+03    0.85445E+01   -0.34841E+01 14145   0.905E+01    0.301E+01
DAV:   5    -0.399334733976E+03    0.31919E+01   -0.53427E+00 14085   0.362E+01    0.254E+01
DAV:   6    -0.394426908654E+03    0.49078E+01   -0.57732E+00 13305   0.458E+01    0.212E+01
DAV:   7    -0.394130105291E+03    0.29680E+00   -0.22100E+00 14220   0.108E+01    0.175E+01
DAV:   8    -0.394219899485E+03   -0.89794E-01   -0.35838E-01 14400   0.446E+00    0.166E+01
DAV:   9    -0.394172494724E+03    0.47405E-01   -0.70498E-02 14280   0.221E+00    0.168E+01
DAV:  10    -0.394179313351E+03   -0.68186E-02   -0.30956E-02 14340   0.107E+00    0.168E+01
DAV:  11    -0.394168354555E+03    0.10959E-01   -0.59781E-03 14190   0.106E+00    0.158E+01
DAV:  12    -0.393714709802E+03    0.45364E+00   -0.30752E-01 11055   0.179E+01    0.132E+01
DAV:  13    -0.392993516396E+03    0.72119E+00   -0.13973E+00 14235   0.235E+01    0.157E+01
DAV:  14    -0.392957142835E+03    0.36374E-01   -0.37595E-01 14160   0.389E+00    0.155E+01
DAV:  15    -0.392938196929E+03    0.18946E-01   -0.55569E-02 13860   0.172E+00    0.156E+01
DAV:  16    -0.392936476386E+03    0.17205E-02   -0.19373E-02 14160   0.873E-01    0.147E+01
DAV:  17    -0.393055330491E+03   -0.11885E+00   -0.13310E-01 13545   0.117E+00    0.167E+01
DAV:  18    -0.393080747542E+03   -0.25417E-01   -0.12551E-01 12735   0.218E+00    0.172E+01
DAV:  19    -0.393094409729E+03   -0.13662E-01   -0.19239E-02 13290   0.102E+00    0.168E+01
DAV:  20    -0.393005652912E+03    0.88757E-01   -0.13456E-02 13155   0.974E-01    0.163E+01
DAV:  21    -0.392926434142E+03    0.79219E-01   -0.14031E-02 13935   0.878E-01    0.152E+01
DAV:  22    -0.392937633527E+03   -0.11199E-01   -0.38491E-03 13785   0.100E+00    0.161E+01
DAV:  23    -0.392542435336E+03    0.39520E+00   -0.54368E-02 11850   0.101E+01    0.169E+01
DAV:  24    -0.392327508820E+03    0.21493E+00   -0.39874E+00 14310   0.666E+00    0.115E+01
DAV:  25    -0.392425454121E+03   -0.97945E-01   -0.10527E-01 13380   0.182E+00    0.115E+01
DAV:  26    -0.392310247044E+03    0.11521E+00   -0.23634E-02 13890   0.285E+00    0.114E+01
DAV:  27    -0.391848815638E+03    0.46143E+00   -0.50863E-01 13050   0.103E+01    0.607E+00
DAV:  28    -0.391776433643E+03    0.72382E-01   -0.15742E-01 13890   0.661E+00    0.564E+00
DAV:  29    -0.391591077732E+03    0.18536E+00   -0.90519E-02 14295   0.667E+00    0.474E+00
DAV:  30    -0.391297502238E+03    0.29358E+00   -0.14847E-01 14025   0.114E+01    0.413E+00
DAV:  31    -0.391075029300E+03    0.22247E+00   -0.28747E-01 14115   0.117E+01    0.386E+00
DAV:  32    -0.391069767702E+03    0.52616E-02   -0.39828E-01 14280   0.573E+00    0.371E+00
DAV:  33    -0.391078449977E+03   -0.86823E-02   -0.66567E-02 13635   0.224E+00    0.369E+00
DAV:  34    -0.391075645802E+03    0.28042E-02   -0.17548E-02 14400   0.876E-01    0.371E+00
DAV:  35    -0.391056555180E+03    0.19091E-01   -0.88553E-03 14145   0.140E+00    0.371E+00
DAV:  36    -0.391056365400E+03    0.18978E-03   -0.37542E-03 14400   0.383E-01    0.370E+00
DAV:  37    -0.391058632194E+03   -0.22668E-02   -0.12289E-03 13680   0.315E-01    0.371E+00
DAV:  38    -0.391041258764E+03    0.17373E-01   -0.50340E-03 13650   0.930E-01    0.372E+00
DAV:  39    -0.391005003263E+03    0.36256E-01   -0.11288E-02 14235   0.116E+00    0.386E+00
DAV:  40    -0.390899482087E+03    0.10552E+00   -0.19485E-02 14235   0.181E+00    0.431E+00
DAV:  41    -0.390916625844E+03   -0.17144E-01   -0.50719E-03 14235   0.527E-01    0.425E+00
DAV:  42    -0.390944423800E+03   -0.27798E-01   -0.12413E-03 13515   0.525E-01    0.415E+00
DAV:  43    -0.390872185256E+03    0.72239E-01   -0.53716E-03 13005   0.177E+00    0.440E+00
DAV:  44    -0.390878249767E+03   -0.60645E-02   -0.32607E-03 12825   0.196E+00    0.453E+00
DAV:  45    -0.390818646315E+03    0.59603E-01   -0.12363E-02 14325   0.246E+00    0.505E+00
DAV:  46    -0.390799595148E+03    0.19051E-01   -0.13252E-02 14190   0.799E-01    0.521E+00
DAV:  47    -0.390569032946E+03    0.23056E+00   -0.68640E-02 12090   0.114E+01    0.572E+00
DAV:  48    -0.390628022092E+03   -0.58989E-01   -0.88830E-02 14400   0.133E+00    0.565E+00
DAV:  49    -0.390656352588E+03   -0.28330E-01   -0.10158E-02 13875   0.263E+00    0.592E+00
DAV:  50    -0.390975527820E+03   -0.31918E+00   -0.72959E-02 14025   0.484E+00    0.522E+00
DAV:  51    -0.391130157909E+03   -0.15463E+00   -0.10856E-01 14220   0.215E+00    0.508E+00
DAV:  52    -0.390758287283E+03    0.37187E+00   -0.20224E-01 12930   0.167E+01    0.497E+00
DAV:  53    -0.390823873262E+03   -0.65586E-01   -0.22494E-01 14400   0.355E+00    0.460E+00
DAV:  54    -0.390820886735E+03    0.29865E-02   -0.86746E-02 13140   0.720E+00    0.476E+00
DAV:  55    -0.390603692587E+03    0.21719E+00   -0.12167E-01 14400   0.434E+00    0.543E+00
DAV:  56    -0.390477232797E+03    0.12646E+00   -0.27244E-02 14205   0.297E+00    0.563E+00
DAV:  57    -0.390722073444E+03   -0.24484E+00   -0.83928E-02 13245   0.894E+00    0.560E+00
DAV:  58    -0.390798264876E+03   -0.76191E-01   -0.39008E-02 14190   0.326E+00    0.511E+00
DAV:  59    -0.390796526384E+03    0.17385E-02   -0.13557E-02 13680   0.276E+00    0.480E+00
DAV:  60    -0.390733687949E+03    0.62838E-01   -0.33914E-02 13890   0.364E+00    0.468E+00
DAV:  61    -0.390615342428E+03    0.11835E+00   -0.30683E-02 14175   0.234E+00    0.500E+00
DAV:  62    -0.391218774505E+03   -0.60343E+00   -0.42991E-01 12885   0.124E+01    0.387E+00
DAV:  63    -0.391267888166E+03   -0.49114E-01   -0.28333E-01 14325   0.297E+00    0.360E+00
DAV:  64    -0.391192165826E+03    0.75722E-01   -0.37674E-02 14115   0.407E+00    0.359E+00
DAV:  65    -0.391074926657E+03    0.11724E+00   -0.46292E-02 14130   0.366E+00    0.380E+00
DAV:  66    -0.390928511215E+03    0.14642E+00   -0.61642E-02 14130   0.283E+00    0.437E+00
DAV:  67    -0.391355253400E+03   -0.42674E+00   -0.33052E-01 13530   0.936E+00    0.250E+00
DAV:  68    -0.391346701607E+03    0.85518E-02   -0.75165E-02 14250   0.478E+00    0.199E+00
DAV:  69    -0.391295538867E+03    0.51163E-01   -0.27494E-02 14070   0.521E+00    0.161E+00
DAV:  70    -0.391260667088E+03    0.34872E-01   -0.36187E-02 13935   0.508E+00    0.143E+00
DAV:  71    -0.391256567030E+03    0.41001E-02   -0.48831E-02 14280   0.284E+00    0.138E+00
DAV:  72    -0.391257843844E+03   -0.12768E-02   -0.18829E-02 14340   0.197E+00    0.143E+00
DAV:  73    -0.391256823043E+03    0.10208E-02   -0.82678E-03 14295   0.134E+00    0.145E+00
DAV:  74    -0.391257579973E+03   -0.75693E-03   -0.52174E-03 14190   0.111E+00    0.145E+00
DAV:  75    -0.391259559009E+03   -0.19790E-02   -0.49214E-03 14265   0.793E-01    0.145E+00
DAV:  76    -0.391260867263E+03   -0.13083E-02   -0.22666E-03 14385   0.578E-01    0.142E+00
DAV:  77    -0.391269150544E+03   -0.82833E-02   -0.38999E-02 13305   0.638E+00    0.108E+00
DAV:  78    -0.391276775193E+03   -0.76246E-02   -0.52146E-02 14190   0.147E+00    0.953E-01
DAV:  79    -0.391274643202E+03    0.21320E-02   -0.64050E-03 13740   0.200E+00    0.753E-01
DAV:  80    -0.391274179728E+03    0.46347E-03   -0.69907E-03 14325   0.145E+00    0.578E-01
DAV:  81    -0.391273764632E+03    0.41510E-03   -0.43917E-03 13965   0.745E-01    0.435E-01
DAV:  82    -0.391273407462E+03    0.35717E-03   -0.16411E-03 13815   0.420E-01    0.347E-01
DAV:  83    -0.391273149543E+03    0.25792E-03   -0.75075E-04 13515   0.477E-01    0.302E-01
DAV:  84    -0.391272870388E+03    0.27916E-03   -0.41134E-04 12570   0.397E-01    0.257E-01
DAV:  85    -0.391272544275E+03    0.32611E-03   -0.27893E-04 10995   0.384E-01    0.212E-01
DAV:  86    -0.391272473407E+03    0.70868E-04   -0.62817E-04 12555   0.313E-01    0.171E-01
DAV:  87    -0.391272266653E+03    0.20675E-03   -0.51910E-04 13140   0.936E-01    0.786E-02
DAV:  88    -0.391272346467E+03   -0.79814E-04   -0.14742E-03 14100   0.298E-01    0.326E-02
DAV:  89    -0.391272345017E+03    0.14501E-05   -0.32016E-04 10860   0.325E-01    0.311E-02
DAV:  90    -0.391272392961E+03   -0.47944E-04   -0.17847E-04 11145   0.181E-01    0.291E-02
DAV:  91    -0.391272376336E+03    0.16624E-04   -0.19456E-05  6195   0.111E-01    0.262E-02
DAV:  92    -0.391272410153E+03   -0.33816E-04   -0.27812E-05  7065   0.243E-01    0.247E-02
DAV:  93    -0.391272450192E+03   -0.40039E-04   -0.33334E-05  6345   0.132E-01    0.236E-02
DAV:  94    -0.391272527758E+03   -0.77566E-04   -0.59071E-05  7890   0.268E-01    0.225E-02
DAV:  95    -0.391272592267E+03   -0.64509E-04   -0.18991E-04 10275   0.274E-01    0.214E-02
DAV:  96    -0.391272645313E+03   -0.53047E-04   -0.23691E-04  9660   0.123E-01    0.208E-02
DAV:  97    -0.391272650652E+03   -0.53385E-05   -0.17936E-05  5955   0.541E-02
   1 F= -.39127265E+03 E0= -.39127265E+03  d E =-.940893E-38  mag=     0.0001

  FREE ENERGIE OF THE ION-ELECTRON SYSTEM (eV)
  ---------------------------------------------------
  free  energy   TOTEN  =      -391.27265065 eV

  energy  without entropy=     -391.27265065  energy(sigma->0) =     -391.27265065

 dipolmoment           0.000000      0.000000      0.490530 electrons x Angstroem
```

The whole job in r²SCAN+rVV10+U, with the crystal's run, took 356 minutes on a machine with 60 CPU cores. For each point the relaxation's driver returned the following. Its force is the largest on a free atom, after the crystal's are taken off.

| Point | Energy (eV) | Work added back (eV) | Largest force (eV/Å) | Surface energy (J/m²) | Expected further fall (J/m²) | Electronic cycles |
| --- | --- | --- | --- | --- | --- | --- |
| 1 | −390.6429 | 0.0427 | 0.919 | 0.2108 | 0.1114 | 43 |
| 2 | −391.1188 | 0.0103 | 0.496 | 0.1305 | 0.0528 | 29 |
| 3 | −391.2565 | −0.0019 | 0.248 | 0.1068 | 0.0379 | 127 |
| 4 | −391.2754 | −0.0004 | 0.245 | 0.1040 | 0.0361 | 37 |
| 5 | −391.2769 | 0.0041 | 0.283 | 0.1045 | 0.0394 | 39 |
| 6 | −391.2727 | −0.0025 | 0.277 | 0.1042 | 0.0408 | 97 |

At the lowest point, γ = (E_slab + W − N e_crystal)/2A = (−391.2754 + (−0.0004) − 52 × (−7.53719))/(2 × 50.68) = 0.00649 eV/Å², or 0.104 J/m². The later steps didn't lower it. PET-OMat gave 0.006. The largest force on a held atom is 0.61 eV/Å. The relaxation was stopped before it finished, and a further step is expected to gain 0.036 J/m², so this is an upper bound.

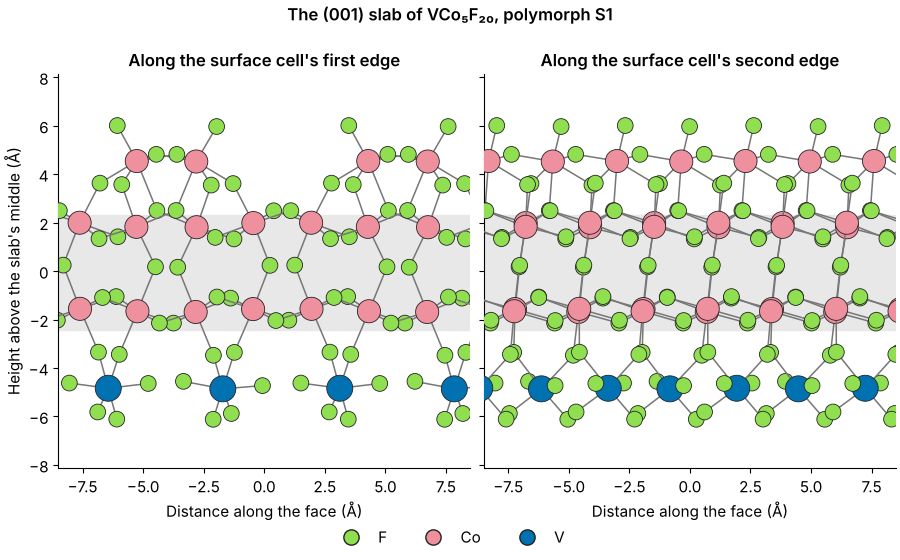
The (001) slab at its lowest point in DFT, seen edge on from two directions, with vacuum above and below. The grey band spans the atoms that were held where the crystal has them.

To test the thickness, the same cut is relaxed in PET-OMat with more repeats and a deeper skin of free atoms, in the cut's own symmetry. The slab of 156 atoms is left out, as its relaxation ran away. It returned:

| Atoms | Thickness (Å) | Energy (eV) | Crystal's energy per atom (eV) | γ (J/m²) |
| --- | --- | --- | --- | --- |
| 52 | 12.06 | −246.1409 | −4.734245 | 0.0063 |
| 104 | 25.37 | −492.4436 | −4.734245 | −0.0130 |

The last repeat changes γ about as much as the one before, or more, so this test hasn't settled. The freed atoms may be relaxing as they would in the crystal, and not because of the face.

To test the mesh, the first point is run again on 5×3×1, with the crystal on 5×3×2. The crystal's energy and then the slab's:

```
  FREE ENERGIE OF THE ION-ELECTRON SYSTEM (eV)
  ---------------------------------------------------
  free  energy   TOTEN  =      -391.93361044 eV

  energy  without entropy=     -391.93361044  energy(sigma->0) =     -391.93361044

  FREE ENERGIE OF THE ION-ELECTRON SYSTEM (eV)
  ---------------------------------------------------
  free  energy   TOTEN  =      -390.64261936 eV

  energy  without entropy=     -390.64261936  energy(sigma->0) =     -390.64261936
```

With 0.0414 eV of work added back, they give 0.2106 J/m² against 0.2108, a change of −0.0002.

Once relaxed it has F outermost. The atom that moved most is F 2, by 0.22 Å. The atoms are numbered in the order of VASP's output. In the table x and y lie in the face and z is the height above the slab's middle, all in Å. The move is from the atom's place in the crystal, and a positive outward move is away from the middle. Neighbours are counted out to the bonds' cutoffs.

| Atom | x | y | z | Move | Outward | Neighbours in the crystal, as cut and relaxed |
| --- | --- | --- | --- | --- | --- | --- |
| F 1 | 2.565 | 2.689 | −6.117 | 0.099 | +0.089 | 1, 1, 1 |
| F 2 | 5.112 | 8.266 | −6.111 | 0.217 | +0.153 | 1, 1, 1 |
| F 3 | 2.223 | 7.479 | −5.815 | 0.117 | −0.106 | 1, 1, 1 |
| F 4 | 4.977 | 3.438 | −5.878 | 0.099 | −0.032 | 1, 1, 1 |
| F 5 | 3.089 | 4.724 | −4.727 | 0.061 | +0.040 | 1, 1, 1 |
| F 6 | 0.264 | 6.309 | −4.622 | 0.101 | −0.031 | 1, 1, 1 |
| F 7 | 4.185 | 1.460 | −4.551 | 0.081 | +0.026 | 1, 1, 1 |
| F 8 | 1.410 | 9.564 | −4.639 | 0.198 | +0.137 | 1, 1, 1 |
| F 9 | 2.337 | 2.699 | −3.474 | 0.053 | +0.042 | 2, 2, 2 |
| F 10 | 4.935 | 8.368 | −3.438 | 0.075 | +0.045 | 2, 2, 2 |
| F 11 | 4.798 | 3.564 | −3.354 | 0.061 | 0.000 | 2, 2, 2 |
| F 12 | 2.087 | 7.509 | −3.345 | 0.089 | −0.006 | 2, 2, 2 |
| F 13 | 0.456 | 1.048 | −2.146 | held |  | 2, 2, 2 |
| F 14 | 3.109 | 0.470 | −2.145 | held |  | 2, 2, 2 |
| F 15 | 3.085 | 5.277 | −2.041 | held |  | 2, 2, 2 |
| F 16 | 0.433 | 5.813 | −2.027 | held |  | 2, 2, 2 |
| F 17 | 1.117 | 3.406 | −1.115 | held |  | 2, 2, 2 |
| F 18 | 3.763 | 7.678 | −1.090 | held |  | 2, 2, 2 |
| F 19 | 3.765 | 2.844 | −1.070 | held |  | 2, 2, 2 |
| F 20 | 1.115 | 8.241 | −1.052 | held |  | 2, 2, 2 |
| F 21 | 1.926 | 1.224 | 0.161 | held |  | 2, 2, 2 |
| F 22 | 4.576 | 0.307 | 0.176 | held |  | 2, 2, 2 |
| F 23 | 4.550 | 5.033 | 0.238 | held |  | 2, 2, 2 |
| F 24 | 1.902 | 6.054 | 0.247 | held |  | 2, 2, 2 |
| F 25 | 2.649 | 3.547 | 1.329 | held |  | 2, 2, 2 |
| F 26 | 5.304 | 7.532 | 1.339 | held |  | 2, 2, 2 |
| F 27 | 5.284 | 2.771 | 1.391 | held |  | 2, 2, 2 |
| F 28 | 2.638 | 8.310 | 1.416 | held |  | 2, 2, 2 |
| F 29 | 0.642 | 5.185 | 2.490 | 0.027 | −0.026 | 2, 2, 2 |
| F 30 | 3.294 | 5.895 | 2.494 | 0.029 | −0.027 | 2, 2, 2 |
| F 31 | 0.681 | 0.366 | 2.499 | 0.027 | −0.027 | 3, 3, 3 |
| F 32 | 3.331 | 1.157 | 2.502 | 0.026 | −0.026 | 3, 3, 3 |
| F 33 | 1.568 | 2.608 | 3.552 | 0.016 | −0.014 | 2, 2, 2 |
| F 34 | 4.227 | 8.472 | 3.573 | 0.015 | −0.014 | 2, 2, 2 |
| F 35 | 4.084 | 3.511 | 3.613 | 0.019 | −0.013 | 2, 2, 2 |
| F 36 | 1.429 | 7.572 | 3.632 | 0.014 | −0.012 | 2, 2, 2 |
| F 37 | 4.891 | 1.189 | 4.818 | 0.023 | −0.020 | 2, 2, 2 |
| F 38 | 2.239 | 0.341 | 4.821 | 0.022 | −0.021 | 2, 2, 2 |
| F 39 | 2.841 | 2.831 | 5.968 | 0.072 | −0.009 | 1, 1, 1 |
| F 40 | 0.195 | 8.287 | 6.009 | 0.073 | −0.020 | 1, 1, 1 |
| V 41 | 3.653 | 3.087 | −4.860 | 0.050 | −0.005 | 6, 6, 6 |
| V 42 | 0.895 | 7.914 | −4.836 | 0.080 | +0.002 | 6, 6, 6 |
| Co 43 | 2.130 | 1.966 | −1.687 | held |  | 6, 6, 6 |
| Co 44 | 4.781 | 9.119 | −1.657 | held |  | 6, 6, 6 |
| Co 45 | 4.743 | 4.336 | −1.568 | held |  | 6, 6, 6 |
| Co 46 | 2.093 | 6.748 | −1.557 | held |  | 6, 6, 6 |
| Co 47 | 1.647 | 2.003 | 1.811 | held |  | 6, 6, 6 |
| Co 48 | 4.306 | 9.074 | 1.827 | held |  | 6, 6, 6 |
| Co 49 | 4.304 | 4.348 | 1.982 | held |  | 6, 6, 6 |
| Co 50 | 1.653 | 6.732 | 1.997 | held |  | 6, 6, 6 |
| Co 51 | 3.183 | 1.990 | 4.524 | 0.032 | +0.028 | 6, 6, 6 |
| Co 52 | 0.533 | 9.091 | 4.543 | 0.012 | +0.011 | 6, 6, 6 |

These are the cut slab's bonds that have an atom within 2 Å of the outermost ones, with the same pairs of atoms after relaxing.

| Bond | Count | Mean and range as cut (Å) | Relaxed (Å) |
| --- | --- | --- | --- |
| Co–F | 12 | 1.943 (1.72 to 2.18) | 1.951 (1.71 to 2.21) |
| V–F | 12 | 1.801 (1.70 to 1.99) | 1.798 (1.71 to 1.95) |

No surface stress is taken from this slab, since a held atom is under more than 0.5 eV/Å or has lost a neighbour.

### What the slabs give

| Face | DFT (J/m²) | PET-OMat (J/m²) | Ratio | 2γ in DFT (meV/Å²) |
| --- | --- | --- | --- | --- |
| (001) | 0.104 | 0.006 |  | 13.0 |

The errors of (001) in J/m² are 0.036 for further relaxation, 0.019 for the thickness and 0.000 for the mesh, which combine as √(0.036² + 0.019² + 0.000²) = 0.041. The error bars cover further relaxation, the thickness and the mesh. They don't cover any difference between the slab's and the crystal's filling of the orbitals or the functional's own error.

The least work that parts the crystal along (001) is that of making two faces, 2γ = 0.208 J/m², or less once the slab is fully relaxed. Since that cut breaks no bond of the first shells, it is also the energy of peeling thick flakes apart there.

### Result

The one face calculated in r²SCAN+rVV10+U, (001), has 0.10 ± 0.04 J/m², with F outermost. Its cut breaks no bond of the crystal's first shells. Making two such faces takes at most 2γ = 0.21 J/m², or 13 meV/Å². PET-OMat gives 0.01 for it. The error bars cover further relaxation, the thickness and the mesh. They don't cover any difference between the slab's and the crystal's filling of the orbitals or the functional's own error. In PET-OMat the 12 faces run from 0.01 to 0.55 J/m².

### Limits

The faces are clean, in vacuum and at 0 K, and have the crystal's own composition. A rearrangement that one shake missed, a reconstruction in a larger cell, another termination or adsorbed molecules could lower them. The relaxation of (001) ended with forces of up to 0.25 eV/Å. Its next step was expected to gain 0.036 J/m², and later ones could gain more. The two sides of (001) differ, so its energy is their mean. In PET-OMat an atom moves over 2 Å on (121), (012), (021), (0 1 −2) and (1 0 −1), which may be a reaction. DFT didn't check that, and the ranking depends on it. PET-OMat's γ is far from DFT's, so its ranking, its choice of cuts and the shape are unreliable, and no error bar covers that. The middle of the (001) slab holds an electric field, so its γ may change with the thickness by more than PET-OMat's test shows. PET-OMat's test of the thickness didn't settle on (001), so that part of its error bar is unsure. No equilibrium shape is given, since a face has under 0.02 J/m² in PET-OMat, which then can't rank them.

## Band edges against the vacuum of VCo₅F₂₀, polymorph S1

### Set-up

The slabs are cut from polymorph S1, as DFT relaxed it. Some spins start up and the others down, as in the crystal's lowest order. No other order or filling of the orbitals was tried in the slabs. U is 3.3 eV on Co, as calculated for polymorph S9. The crystal's cell and atoms were relaxed without U, and are kept. The slabs are those of the surface energies, with the same indices.

A crystal's levels have no zero of their own, so a slab ties them to the vacuum. A thin slab's own levels are moved by its faces and by confinement, so the crystal's edges are carried into it instead, by the potential at the cores of the atoms in its middle. The ionisation energy runs from the valence top to the vacuum, and the electron affinity from the conduction bottom. Both depend on the face, through its dipole.

### The crystal

In r²SCAN+rVV10+U on a 3×2×2 mesh, VASP printed the potential at each atom's core, and the levels at the k-points of the two edges:

```
 average (electrostatic) potential at core
       1-121.8812       2-121.1142       3-121.2536       4-122.0925       5-122.0718
       6-121.4324       7-121.5637       8-121.5445       9-121.9225      10-120.8534
      11-121.8098      12-120.6649      13-121.2674      14-122.0748      15-122.0986
      16-121.4574      17-121.5439      18-121.4385      19-121.9514      20-120.8400
      21-120.9592      22-121.2545      23-121.3845      24-122.0738      25-122.0844
      26-121.5412      27-122.1715      28-122.1286      29-121.5069      30-121.2515
      31-120.9535      32-121.4024      33-121.0863      34-122.0753      35-122.0820
      36-122.1175      37-121.4904      38-122.1980      39-121.5157      40-120.6521
      41-109.3081      42-109.2976      43 -98.6764      44 -99.4468      45 -98.1138
      46 -98.9547      47 -99.4457      48 -98.9378      49 -99.3633      50 -98.1133
      51 -98.6681      52 -99.3593

 spin component 1
 k-point     6 :       0.3333    0.0000    0.5000
  band No.  band energies     occupation 
    236      -1.9670      1.00000
    237      -1.8239      1.00000
    238      -1.6085      1.00000
    239       0.6005      0.00000
    240       0.6313      0.00000
    241       0.6959      0.00000

 spin component 1
 k-point     1 :       0.0000    0.0000    0.0000
  band No.  band energies     occupation 
    236      -1.9140      1.00000
    237      -1.8257      1.00000
    238      -1.6658      1.00000
    239       0.5670      0.00000
    240       0.6139      0.00000
    241       0.6803      0.00000
```

The highest filled level is −1.609 eV and the lowest empty one 0.567, on the crystal's own zero. The gap on this mesh is 2.176 eV.

### The (001) face

The slab has 52 atoms in 1 repeat of the crystal, and as cut is 12.1 Å thick. No thicker one was run in DFT.

This is VASP's electrostatic energy of an electron, averaged over planes, on the slab's own zero. Each pair is a height above the slab's middle in Å and the energy in eV.

```
−12.81 3.380; −12.31 3.380; −11.81 3.381; −11.31 3.381; −10.81 3.381; −10.31 3.380; −9.81 3.379; −9.31 3.377; −8.81 3.375; −8.31 3.372; −7.81 3.364; −7.31 3.312; −6.81 2.881; −6.31 −0.914; −5.81 −3.727; −5.31 −2.930; −4.81 −9.787; −4.31 −4.858; −3.81 −1.008; −3.31 −3.967; −2.81 −0.161; −2.31 −7.898; −1.81 −13.424; −1.31 −12.903; −0.81 −5.804; −0.31 0.177; 0.19 −3.848; 0.69 −0.176; 1.19 −7.301; 1.69 −11.250; 2.19 −10.853; 2.69 −6.374; 3.19 −1.085; 3.69 −4.476; 4.19 −1.748; 4.69 −4.410; 5.19 0.116; 5.69 1.727; 6.19 1.975; 6.69 4.712; 7.19 5.040; 7.69 5.079; 8.19 5.084; 8.69 5.084; 9.19 5.084; 9.69 5.084; 10.19 5.083; 10.69 5.082; 11.19 5.082; 11.69 5.081; 12.19 5.080; 12.69 5.080
```

The vacuum level, read 1.5 Å from the cell's edge, is 3.381 eV below the slab and 5.080 above it. It changes by 0.002 eV over the next 0.7 Å inward.

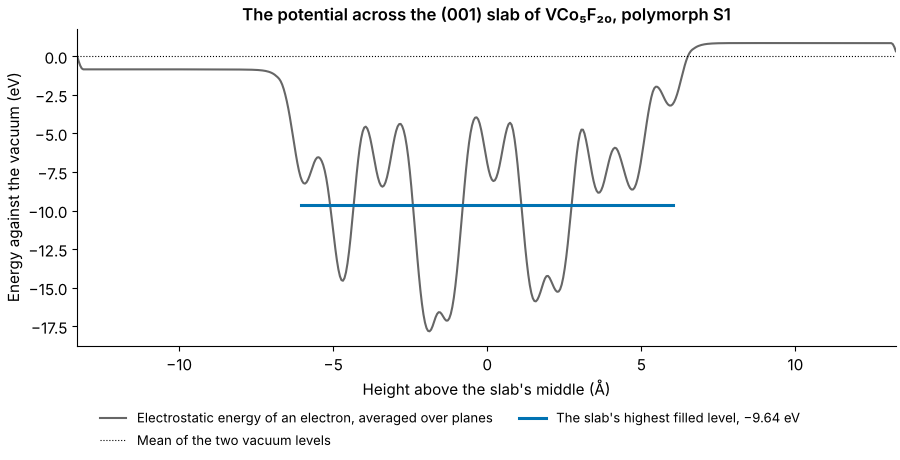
The potential across the (001) slab in r²SCAN+rVV10+U, with the slab's own highest filled level. The step at the cell's edge is the dipole correction.

VASP printed the potential at each atom's core, and the levels at the k-points of the slab's highest filled one and its lowest empty one:

```
 average (electrostatic) potential at core
       1-126.7603       2-126.7117       3-126.7300       4-126.7371       5-126.1917
       6-126.1706       7-126.1964       8-126.1711       9-126.2083      10-126.2440
      11-126.0091      12-126.0141      13-126.6027      14-126.6048      15-126.5557
      16-126.5516      17-126.5243      18-126.5138      19-126.5012      20-126.4748
      21-126.0666      22-126.0926      23-125.6802      24-125.6648      25-125.0916
      26-125.1212      27-125.2358      28-125.2418      29-124.9860      30-124.9907
      31-125.6684      32-125.6795      33-125.2848      34-125.2976      35-125.1593
      36-125.1639      37-124.6610      38-124.6667      39-124.4008      40-124.4187
      41-114.0196      42-114.0017      43-103.9624      44-103.9469      45-103.8041
      46-103.7920      47-102.8682      48-102.8809      49-102.6419      50-102.6475
      51-101.8578      52-101.8636

 spin component 2
 k-point     3 :       0.5000    0.0000    0.0000
  band No.  band energies     occupation 
    236      -5.8444      1.00000
    237      -5.7528      1.00000
    238      -5.4141      1.00000
    239      -3.8816      0.00000
    240      -3.8634      0.00000
    241      -3.7493      0.00000

 spin component 1
 k-point     1 :       0.0000    0.0000    0.0000
  band No.  band energies     occupation 
    236      -5.8624      1.00000
    237      -5.6915      1.00000
    238      -5.4587      1.00000
    239      -3.9311      0.00000
    240      -3.8943      0.00000
    241      -3.7656      0.00000
```

The potential at each atom's core, in eV, is compared with that at the same site of the crystal. The atoms marked as inner give the shift between the two zeros, and the others show how far the face's influence reaches.

| Atom | Height (Å) | In the slab | In the crystal | Shift | Inner |
| --- | --- | --- | --- | --- | --- |
| F 1 | −6.12 | −126.760 | −122.129 | −4.632 |  |
| F 2 | −6.11 | −126.712 | −122.118 | −4.594 |  |
| F 4 | −5.88 | −126.737 | −122.198 | −4.539 |  |
| F 3 | −5.81 | −126.730 | −122.171 | −4.559 |  |
| V 41 | −4.86 | −114.020 | −109.308 | −4.712 |  |
| V 42 | −4.84 | −114.002 | −109.298 | −4.704 |  |
| F 5 | −4.73 | −126.192 | −121.564 | −4.628 |  |
| F 8 | −4.64 | −126.171 | −121.541 | −4.630 |  |
| F 6 | −4.62 | −126.171 | −121.544 | −4.626 |  |
| F 7 | −4.55 | −126.196 | −121.544 | −4.653 |  |
| F 9 | −3.47 | −126.208 | −121.432 | −4.776 |  |
| F 10 | −3.44 | −126.244 | −121.490 | −4.754 |  |
| F 11 | −3.35 | −126.009 | −121.457 | −4.552 |  |
| F 12 | −3.34 | −126.014 | −121.439 | −4.576 |  |
| F 13 | −2.15 | −126.603 | −122.099 | −4.504 | yes |
| F 14 | −2.15 | −126.605 | −122.093 | −4.512 | yes |
| F 15 | −2.04 | −126.556 | −122.074 | −4.482 | yes |
| F 16 | −2.03 | −126.552 | −122.082 | −4.470 | yes |
| Co 43 | −1.69 | −103.962 | −99.446 | −4.517 | yes |
| Co 44 | −1.66 | −103.947 | −99.447 | −4.500 | yes |
| Co 45 | −1.57 | −103.804 | −99.363 | −4.441 | yes |
| Co 46 | −1.56 | −103.792 | −99.359 | −4.433 | yes |
| F 17 | −1.11 | −126.524 | −122.075 | −4.449 | yes |
| F 18 | −1.09 | −126.514 | −122.072 | −4.442 | yes |
| F 19 | −1.07 | −126.501 | −122.084 | −4.417 | yes |
| F 20 | −1.05 | −126.475 | −122.075 | −4.400 | yes |
| F 21 | 0.16 | −126.067 | −121.922 | −4.144 | yes |
| F 22 | 0.18 | −126.093 | −121.951 | −4.141 | yes |
| F 23 | 0.24 | −125.680 | −121.516 | −4.165 | yes |
| F 24 | 0.25 | −125.665 | −121.507 | −4.158 | yes |
| F 25 | 1.33 | −125.092 | −121.086 | −4.005 | yes |
| F 26 | 1.34 | −125.121 | −121.114 | −4.007 | yes |
| F 27 | 1.39 | −125.236 | −121.254 | −3.981 | yes |
| F 28 | 1.42 | −125.242 | −121.267 | −3.974 | yes |
| Co 47 | 1.81 | −102.868 | −98.938 | −3.930 | yes |
| Co 48 | 1.83 | −102.881 | −98.955 | −3.926 | yes |
| Co 49 | 1.98 | −102.642 | −98.668 | −3.974 | yes |
| Co 50 | 2.00 | −102.647 | −98.676 | −3.971 | yes |
| F 29 | 2.49 | −124.986 | −120.954 | −4.032 |  |
| F 30 | 2.49 | −124.991 | −120.959 | −4.032 |  |
| F 31 | 2.50 | −125.668 | −121.810 | −3.859 |  |
| F 32 | 2.50 | −125.680 | −121.881 | −3.798 |  |
| F 33 | 3.55 | −125.285 | −121.385 | −3.900 |  |
| F 34 | 3.57 | −125.298 | −121.402 | −3.895 |  |
| F 35 | 3.61 | −125.159 | −121.251 | −3.908 |  |
| F 36 | 3.63 | −125.164 | −121.254 | −3.910 |  |
| Co 51 | 4.52 | −101.858 | −98.113 | −3.745 |  |
| Co 52 | 4.54 | −101.864 | −98.114 | −3.750 |  |
| F 37 | 4.82 | −124.661 | −120.840 | −3.821 |  |
| F 38 | 4.82 | −124.667 | −120.853 | −3.813 |  |
| F 39 | 5.97 | −124.401 | −120.652 | −3.749 |  |
| F 40 | 6.01 | −124.419 | −120.665 | −3.754 |  |

The 24 inner atoms' mean shift is −4.248 eV, with a scatter of 0.038 about a slope that, if it went on, would drop 0.90 eV from the middle to a side.

No band edges are taken from this face, since its two sides differ, and its middle holds a field of about 0.1 V/Å, in a slab 12 Å thick. Its own highest filled level lies 8.79 and 10.49 eV under the vacuum below and above.

### Limits

The faces are clean and in vacuum. Water, adsorbates or another termination add dipoles, which would move these levels. Spin–orbit coupling is left out, and would move an edge that lies on a heavy element. An edge that lies in a shell with a U moves with that U, whose own error isn't in the bar, and multiplets are left out. (001) gives no band edges, since its two sides differ, and its middle holds a field of about 0.1 V/Å, in a slab 12 Å thick.

## Adsorption of small molecules on VCo₅F₂₀, polymorph S1

### Set-up

The slabs are cut from polymorph S1, as DFT relaxed it. Its indices are those of the surface energies.

The adsorption energy is E = E_both − E_slab − E_molecule, which is negative where the molecule binds. It bears on how the crystal takes to air, and on its use as a sensor or a catalyst.

The face is (001), on its best cut. It is the upper side of the (001) slab, whose other side differs and isn't searched. It is in a slab of 104 atoms whose surface cell is 10.61 by 9.56 Å at 90.0°, with one molecule in it. The sites are searched in PET-MAD, an open machine-learned potential trained on r²SCAN, with the D3 dispersion correction added. D3 alone treats Co as Cu. In each try the molecule is turned at random, lowered at a random place until it touches, and relaxed together with 0 of the slab's atoms. Those over 4 Å under the top are held. So are the magnetic atoms and their nearest neighbours, out to 1.15 times each one's shortest distance, where PET-OMat had relaxed them, since PET-MAD has no spin. Any binding to them is therefore unsure, in either direction. Water is also started split, as OH and H. A molecule counts as split if its own bonds have changed. After each try the molecule is taken away and the face relaxed again. If that lies over 0.05 eV under the clean face, the molecule has also set off a change of the face, and E_slab is the changed face's energy. A try doesn't count if it gains over 6 eV, if it only swaps an H with the slab, or if the molecule or a piece of it ends over 4.5 Å from the slab.

### The search

PET-MAD returned −599.1562 eV for the clean slab, and the following for the molecules alone.

| Molecule | Energy (eV) | Bonds (Å) |
| --- | --- | --- |
| H₂O | −15.3019 | O–H 0.96, O–H 0.96 |
| CO₂ | −24.7570 | C–O 1.16, C–O 1.16 |
| CO | −16.0395 | O–C 1.13 |
| NH₃ | −20.7768 | N–H 1.01, N–H 1.01, N–H 1.01 |

#### H₂O

The contacts are the shortest distance from each of the molecule's elements to the slab, and name the molecule's atom first. The height is its mean above the face's outermost atom.

| Started | Ended | Energy (eV) | E_slab (eV) | Adsorption energy (eV) | Its bonds (Å) | Closest contacts (Å) | Height (Å) | Face's largest move (Å) | Counts |
| --- | --- | --- | --- | --- | --- | --- | --- | --- | --- |
| whole | whole | −615.1310 | −599.1562 | −0.673 | O–H 0.96, O–H 0.96 | H–F 3.02, O–F 3.61 | 3.10 | 0.00 | yes |
| whole | whole | −615.1173 | −599.1562 | −0.659 | O–H 0.96, O–H 0.96 | H–F 3.11, O–F 3.66 | 3.20 | 0.00 | yes |
| whole | whole | −615.0861 | −599.1562 | −0.628 | O–H 0.96, O–H 0.96 | H–F 3.16, O–F 3.74 | 3.33 | 0.00 | yes |
| whole | whole | −614.9372 | −599.1562 | −0.479 | O–H 0.96, O–H 0.97 | H–F 1.95, O–F 2.82 | −0.49 | 0.00 | yes |
| split | whole | −614.9074 | −599.1562 | −0.449 | O–H 0.96, O–H 0.96 | H–F 2.03, O–F 2.97 | 1.64 | 0.00 | yes |
| whole | whole | −614.9067 | −599.1562 | −0.449 | O–H 0.96, O–H 0.96 | H–F 2.03, O–F 2.97 | 1.64 | 0.00 | yes |
| whole | whole | −614.8982 | −599.1562 | −0.440 | O–H 0.96, O–H 0.96 | H–F 1.99, O–F 2.94 | 1.63 | 0.00 | yes |
| whole | whole | −614.8923 | −599.1562 | −0.434 | O–H 0.96, O–H 0.96 | H–F 1.88, O–F 2.83 | −0.39 | 0.00 | yes |
| split | whole | −614.8874 | −599.1562 | −0.429 | O–H 0.96, O–H 0.96 | H–F 2.56, O–F 2.83 | −0.51 | 0.00 | yes |
| whole | whole | −614.8723 | −599.1562 | −0.414 | O–H 0.96, O–H 0.96 | H–F 2.57, O–F 3.10 | 1.76 | 0.00 | yes |
| whole | whole | −614.8714 | −599.1562 | −0.413 | O–H 0.96, O–H 0.96 | H–F 2.02, O–F 2.86 | 0.03 | 0.00 | yes |
| whole | whole | −614.8607 | −599.1562 | −0.403 | O–H 0.96, O–H 0.96 | H–F 2.11, O–F 3.04 | 1.70 | 0.00 | yes |
| whole | whole | −614.8533 | −599.1562 | −0.395 | O–H 0.96, O–H 0.96 | H–F 2.31, O–F 3.21 | 2.10 | 0.00 | yes |
| whole | whole | −614.8473 | −599.1562 | −0.389 | O–H 0.96, O–H 0.96 | H–F 2.83, O–F 3.15 | 0.21 | 0.00 | yes, though still falling |
| whole | whole | −614.8450 | −599.1562 | −0.387 | O–H 0.96, O–H 0.96 | H–F 2.30, O–F 3.15 | 1.93 | 0.00 | yes |
| whole | whole | −614.8157 | −599.1562 | −0.358 | O–H 0.96, O–H 0.96 | H–F 2.95, O–F 3.55 | 2.31 | 0.00 | yes |
| split | split | −612.4255 | −599.1562 | 2.033 | O–H 0.97 | H–F 1.03, O–F 2.83 | 0.53 | 0.00 | yes, though still falling |
| split | split | −612.2235 | −599.1562 | 2.235 | O–H 1.00 | H–F 1.02, O–F 2.72 | 1.25 | 0.00 | yes, though still falling |
| split | split | −611.5950 | −599.1562 | 2.863 | O–H 0.97 | H–F 0.93, O–F 2.67 | 0.05 | 0.00 | yes, though still falling |
| split | split | −611.2559 | −599.1562 | 3.202 | O–H 0.97 | H–F 0.98, O–F 1.72 | 0.25 | 0.00 | yes |
| split | split | −611.2453 | −599.1562 | 3.213 | O–H 0.97 | H–F 0.98, O–F 1.83 | 0.09 | 0.00 | yes |
| split | split | −611.2423 | −599.1562 | 3.216 | O–H 0.97 | H–F 0.98, O–F 1.81 | 0.00 | 0.00 | yes |
| split | split | −611.2319 | −599.1562 | 3.226 | O–H 0.97 | H–F 0.98, O–F 1.81 | −0.15 | 0.00 | yes |
| split | split | −611.2156 | −599.1562 | 3.243 | O–H 0.97 | H–F 0.98, O–F 1.82 | −0.02 | 0.00 | yes |
| split | split | −611.2128 | −599.1562 | 3.245 | O–H 0.97 | H–F 0.98, O–F 1.79 | −0.33 | 0.00 | yes |
| split | split | −611.1866 | −599.1562 | 3.271 | O–H 0.97 | H–F 0.99, O–F 1.78 | 0.25 | 0.00 | yes |
| split | split | −611.0974 | −599.1562 | 3.361 | O–H 0.97 | H–F 0.97, O–F 1.75 | −0.06 | 0.00 | yes |
| split | split | −611.0451 | −599.1562 | 3.413 | O–H 0.97 | H–F 0.97, O–F 2.73 | −1.11 | 0.00 | yes, though still falling |

#### CO₂

| Started | Ended | Energy (eV) | E_slab (eV) | Adsorption energy (eV) | Its bonds (Å) | Closest contacts (Å) | Height (Å) | Face's largest move (Å) | Counts |
| --- | --- | --- | --- | --- | --- | --- | --- | --- | --- |
| whole | whole | −624.3494 | −599.1562 | −0.436 | C–O 1.16, C–O 1.16 | C–F 2.86, O–F 2.90 | 0.62 | 0.00 | yes |
| whole | whole | −624.3399 | −599.1562 | −0.427 | C–O 1.16, C–O 1.16 | O–F 2.89, C–F 2.92 | 0.46 | 0.00 | yes |
| whole | whole | −624.3304 | −599.1562 | −0.417 | C–O 1.16, C–O 1.16 | O–F 2.77, C–F 2.88 | 0.53 | 0.00 | yes |
| whole | whole | −624.3151 | −599.1562 | −0.402 | C–O 1.16, C–O 1.16 | O–F 2.88, C–F 3.20 | 0.48 | 0.00 | yes |
| whole | whole | −624.3082 | −599.1562 | −0.395 | C–O 1.16, C–O 1.16 | O–F 2.85, C–F 3.07 | 0.82 | 0.00 | yes |
| whole | whole | −624.2805 | −599.1562 | −0.367 | C–O 1.16, C–O 1.16 | O–F 3.11, C–F 3.36 | 3.28 | 0.00 | yes |
| whole | whole | −624.2782 | −599.1562 | −0.365 | C–O 1.16, C–O 1.16 | C–F 2.88, O–F 2.94 | 2.42 | 0.00 | yes |
| whole | whole | −624.2616 | −599.1562 | −0.348 | C–O 1.16, C–O 1.16 | C–F 2.75, O–F 2.86 | 1.94 | 0.00 | yes |
| whole | whole | −624.2570 | −599.1562 | −0.344 | C–O 1.16, C–O 1.16 | C–F 2.74, O–F 2.97 | 2.15 | 0.00 | yes |
| whole | whole | −624.2435 | −599.1562 | −0.330 | C–O 1.16, C–O 1.16 | C–F 2.75, O–F 2.87 | 2.64 | 0.00 | yes |
| whole | whole | −624.2331 | −599.1562 | −0.320 | C–O 1.16, C–O 1.16 | O–F 2.84, C–F 3.00 | 2.02 | 0.00 | yes |
| whole | whole | −624.1936 | −599.1562 | −0.280 | C–O 1.16, C–O 1.16 | C–F 2.78, O–F 2.93 | 2.57 | 0.00 | yes |
| whole | whole | −624.1930 | −599.1562 | −0.280 | C–O 1.16, C–O 1.16 | C–F 2.80, O–F 2.95 | 2.58 | 0.00 | yes |
| whole | whole | −624.1506 | −599.1562 | −0.237 | C–O 1.16, C–O 1.16 | O–F 3.21, C–F 3.36 | 2.14 | 0.00 | yes |

#### CO

| Started | Ended | Energy (eV) | E_slab (eV) | Adsorption energy (eV) | Its bonds (Å) | Closest contacts (Å) | Height (Å) | Face's largest move (Å) | Counts |
| --- | --- | --- | --- | --- | --- | --- | --- | --- | --- |
| whole | whole | −615.5516 | −599.1562 | −0.356 | O–C 1.12 | C–F 3.15, O–F 3.23 | 3.01 | 0.00 | yes |
| whole | whole | −615.4810 | −599.1562 | −0.285 | O–C 1.12 | O–F 3.00, C–F 3.03 | 0.58 | 0.00 | yes |
| whole | whole | −615.4646 | −599.1562 | −0.269 | O–C 1.12 | C–F 3.05, O–F 3.13 | 0.56 | 0.00 | yes |
| whole | whole | −615.4413 | −599.1562 | −0.246 | O–C 1.12 | C–F 2.96, O–F 3.33 | 1.97 | 0.00 | yes |
| whole | whole | −615.4402 | −599.1562 | −0.245 | O–C 1.12 | O–F 3.25, C–F 3.34 | 2.12 | 0.00 | yes |
| whole | whole | −615.4258 | −599.1562 | −0.230 | O–C 1.12 | O–F 3.05, C–F 3.42 | 2.32 | 0.00 | yes |
| whole | whole | −615.4252 | −599.1562 | −0.230 | O–C 1.12 | C–F 2.79, O–F 3.11 | 1.86 | 0.00 | yes |
| whole | whole | −615.4175 | −599.1562 | −0.222 | O–C 1.12 | C–F 3.12, O–F 3.19 | 0.69 | 0.00 | yes |
| whole | whole | −615.4173 | −599.1562 | −0.222 | O–C 1.12 | C–F 3.23, O–F 3.46 | 3.06 | 0.00 | yes, though still falling |
| whole | whole | −615.4136 | −599.1562 | −0.218 | O–C 1.12 | C–F 2.78, O–F 2.92 | 2.62 | 0.00 | yes |
| whole | whole | −615.4130 | −599.1562 | −0.217 | O–C 1.12 | C–F 3.04, O–F 3.07 | 1.95 | 0.00 | yes |
| whole | whole | −615.4124 | −599.1562 | −0.217 | O–C 1.12 | C–F 2.97, O–F 3.19 | 2.32 | 0.00 | yes |
| whole | whole | −615.4095 | −599.1562 | −0.214 | O–C 1.12 | O–F 2.94, C–F 3.22 | −0.09 | 0.00 | yes |
| whole | whole | −615.3926 | −599.1562 | −0.197 | O–C 1.12 | C–F 3.06, O–F 3.20 | 2.80 | 0.00 | yes |

#### NH₃

| Started | Ended | Energy (eV) | E_slab (eV) | Adsorption energy (eV) | Its bonds (Å) | Closest contacts (Å) | Height (Å) | Face's largest move (Å) | Counts |
| --- | --- | --- | --- | --- | --- | --- | --- | --- | --- |
| whole | whole | −620.8569 | −599.1562 | −0.924 | N–H 1.01, N–H 1.01, N–H 1.01 | H–F 2.11, N–F 3.10 | −0.20 | 0.00 | yes |
| whole | whole | −620.8149 | −599.1562 | −0.882 | N–H 1.00, N–H 1.01, N–H 1.01 | H–F 2.27, N–F 2.97 | −0.40 | 0.00 | yes |
| whole | whole | −620.7827 | −599.1562 | −0.850 | N–H 1.00, N–H 1.00, N–H 1.00 | H–F 2.43, N–F 2.80 | −0.78 | 0.00 | yes |
| whole | whole | −620.7470 | −599.1562 | −0.814 | N–H 1.00, N–H 1.00, N–H 1.00 | H–F 2.59, N–F 2.72 | −0.43 | 0.00 | yes |
| whole | whole | −620.7335 | −599.1562 | −0.801 | N–H 1.00, N–H 1.00, N–H 1.01 | H–F 1.91, N–F 2.84 | 0.99 | 0.00 | yes |
| whole | whole | −620.7292 | −599.1562 | −0.796 | N–H 1.00, N–H 1.01, N–H 1.01 | H–F 1.92, N–F 2.85 | 1.01 | 0.00 | yes |
| whole | whole | −620.7077 | −599.1562 | −0.775 | N–H 1.00, N–H 1.00, N–H 1.01 | H–F 1.87, N–F 2.88 | 1.12 | 0.00 | yes |
| whole | whole | −620.6566 | −599.1562 | −0.724 | N–H 1.01, N–H 1.01, N–H 1.01 | H–F 2.77, N–F 3.59 | 3.33 | 0.00 | yes |
| whole | whole | −620.6516 | −599.1562 | −0.719 | N–H 1.00, N–H 1.01, N–H 1.01 | H–F 2.11, N–F 3.00 | 1.63 | 0.00 | yes |
| whole | whole | −620.6484 | −599.1562 | −0.715 | N–H 1.00, N–H 1.00, N–H 1.00 | H–F 2.53, N–F 2.77 | 1.35 | 0.00 | yes |
| whole | whole | −620.6408 | −599.1562 | −0.708 | N–H 1.00, N–H 1.01, N–H 1.01 | H–F 1.98, N–F 2.84 | 1.52 | 0.00 | yes |
| whole | whole | −620.6390 | −599.1562 | −0.706 | N–H 1.00, N–H 1.00, N–H 1.01 | H–F 1.98, N–F 2.86 | 1.54 | 0.00 | yes |
| whole | whole | −620.5180 | −599.1562 | −0.585 | N–H 1.01, N–H 1.01, N–H 1.01 | H–F 2.74, N–F 3.30 | 2.60 | 0.00 | yes |
| whole | whole | −620.4829 | −599.1562 | −0.550 | N–H 1.01, N–H 1.01, N–H 1.01 | H–F 2.78, N–F 3.20 | 2.69 | 0.00 | yes |

For the most strongly bound try, NH₃, E = −620.8569 − (−599.1562) − (−20.7768) = −0.924 eV. The whole search took 8 minutes on a machine with 60 CPU cores.

### Result

| Molecule | PET-MAD (eV) | Closest contacts (Å) |
| --- | --- | --- |
| NH₃ | −0.92 | H–F 2.11, N–F 3.10 |
| H₂O | −0.67 | H–F 3.02, O–F 3.61 |
| CO₂ | −0.44 | C–F 2.86, O–F 2.90 |
| CO | −0.36 | C–F 3.15, O–F 3.23 |
| H₂O, split | 2.03 or lower | H–F 1.03, O–F 2.83 |

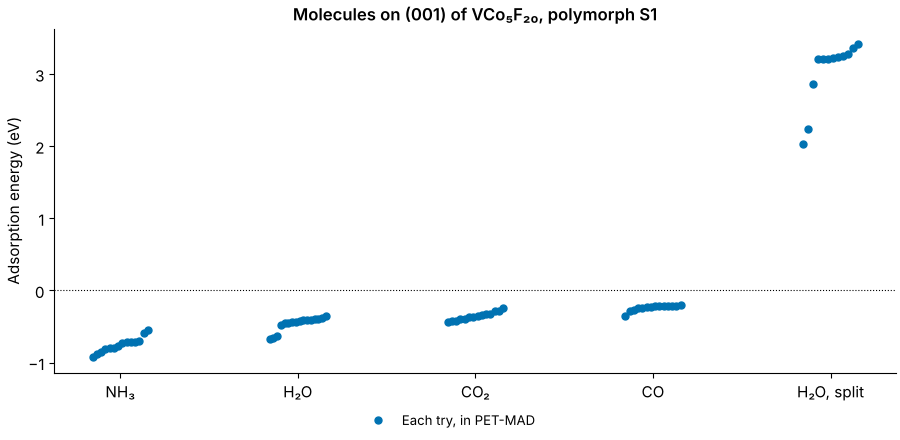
The adsorption energy at the end of each try that counts. Below zero the molecule is bound.

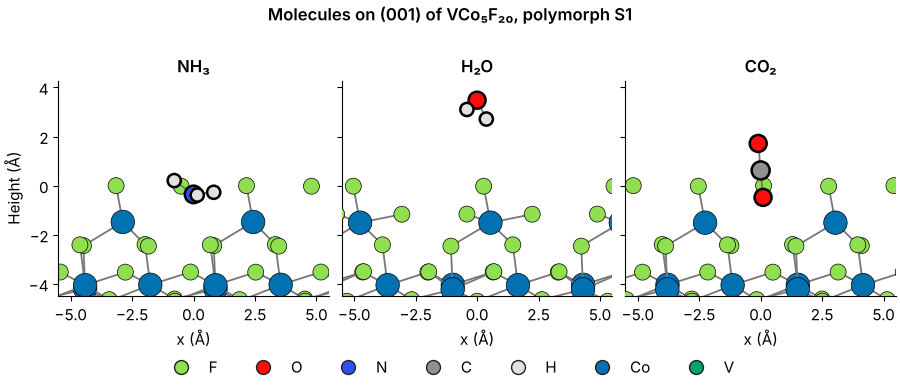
The geometries of the most strongly bound molecules in PET-MAD, seen along y, with a slice of the slab 7.2 Å deep. The molecule's atoms have heavy outlines and are drawn in front, and heights are from the face's outermost atom, which can lie outside the slice.

### Limits

These are static energies at 0 K for one molecule in each cell, with no zero-point energy or entropy. No barrier to splitting was calculated, and a search from random starts can miss the lowest site. Molecules with a spin, such as O₂, were left out, as PET-MAD has none. CO₂ was only started straight, and its lowest try stayed nearly so. Bent and bonded to the face, it might bind far more strongly. The lowest try of H₂O, split hadn't finished relaxing, so its energy is an upper bound in PET-MAD. No try has a value in DFT, so these have no error bar.

## Bound pairs of defects in polymorph S1 of VCo₅F₂₀

Defects of opposite charge attract, and two antisites that undo each other can sit side by side. So the cheapest neutral exchanges or pairs of vacancies were put in one cell and relaxed, the first on its chosen site and the second on the nearest site of its kind. A vacancy near its own interstitial wasn't tried. Such a pair may heal, but where it doesn't it can be much cheaper than the two apart. Such a cell is neutral, but its dipole still meets its images. That is taken away as for two point charges, of the size that the two have when apart, in the static permittivity, and half of it joins the error bar, taken at their nominal charges if those are larger.

The supercell of 104 atoms, the settings of VASP's r²SCAN+rVV10+U, the formation energy and the crystal's chemical potentials are those of the native point defects. There the perfect cell's energy was −759.1772 eV, and the band edges gave E_v = −2.341 eV and a gap of 2.34 eV.

### The Co-on-V antisite with the V-on-Co antisite

The two sites are 3.67 Å apart in the perfect crystal. VASP printed this energy after each step of the relaxation, in eV, and then these last iterations.

```
   1 F= -.75452623E+03 E0= -.75452623E+03  d E =-.310144E-10  mag=     0.0000
   1 F= -.75535231E+03 E0= -.75535231E+03  d E =-.755352E+03  mag=     0.0000
   2 F= -.75555454E+03 E0= -.75555454E+03  d E =-.755555E+03  mag=     0.0000
   3 F= -.75568026E+03 E0= -.75568026E+03  d E =-.755680E+03  mag=     0.0000
   4 F= -.75571657E+03 E0= -.75571657E+03  d E =-.755717E+03  mag=     0.0000
   5 F= -.75573980E+03 E0= -.75573980E+03  d E =-.755740E+03  mag=     0.0000
   6 F= -.75575106E+03 E0= -.75575106E+03  d E =-.755751E+03  mag=     0.0000
   7 F= -.75575768E+03 E0= -.75575768E+03  d E =-.755758E+03  mag=     0.0000
   8 F= -.75576583E+03 E0= -.75576583E+03  d E =-.755766E+03  mag=     0.0000
   9 F= -.75577157E+03 E0= -.75577157E+03  d E =-.755772E+03  mag=     0.0000
  10 F= -.75577453E+03 E0= -.75577453E+03  d E =-.755775E+03  mag=     0.0000
  11 F= -.75578384E+03 E0= -.75578384E+03  d E =-.755784E+03  mag=     0.0000
  12 F= -.75578938E+03 E0= -.75578938E+03  d E =-.755789E+03  mag=     0.0000
  13 F= -.75579980E+03 E0= -.75579980E+03  d E =-.755800E+03  mag=     0.0000
  14 F= -.75582541E+03 E0= -.75582541E+03  d E =-.755825E+03  mag=    -0.0000
  15 F= -.75587147E+03 E0= -.75587147E+03  d E =-.755871E+03  mag=     0.0000
  16 F= -.75588604E+03 E0= -.75588604E+03  d E =-.755886E+03  mag=     0.0000
  17 F= -.75591902E+03 E0= -.75591902E+03  d E =-.755919E+03  mag=     0.0000
  18 F= -.75592218E+03 E0= -.75592218E+03  d E =-.755922E+03  mag=     0.0000
  19 F= -.75592907E+03 E0= -.75592907E+03  d E =-.755929E+03  mag=    -0.0000
  20 F= -.75593675E+03 E0= -.75593675E+03  d E =-.755937E+03  mag=    -0.0000
  21 F= -.75593063E+03 E0= -.75593063E+03  d E =-.755931E+03  mag=     0.0000
  22 F= -.75595089E+03 E0= -.75595089E+03  d E =-.755951E+03  mag=     0.0000
  23 F= -.75595417E+03 E0= -.75595417E+03  d E =-.755954E+03  mag=    -0.0000
  24 F= -.75596298E+03 E0= -.75596298E+03  d E =-.755963E+03  mag=     0.0000
  25 F= -.75596476E+03 E0= -.75596476E+03  d E =-.755965E+03  mag=     0.0000
  26 F= -.75597668E+03 E0= -.75597668E+03  d E =-.755977E+03  mag=     0.0000
  27 F= -.75597771E+03 E0= -.75597771E+03  d E =-.755978E+03  mag=     0.0000
  28 F= -.75598021E+03 E0= -.75598021E+03  d E =-.755980E+03  mag=     0.0000
  29 F= -.75598997E+03 E0= -.75598997E+03  d E =-.755990E+03  mag=     0.0000
  30 F= -.75594227E+03 E0= -.75594227E+03  d E =-.755942E+03  mag=     0.0000
  31 F= -.75599810E+03 E0= -.75599810E+03  d E =-.755998E+03  mag=     0.0000
  32 F= -.75600389E+03 E0= -.75600389E+03  d E =-.756004E+03  mag=     0.0000
  33 F= -.75601278E+03 E0= -.75601278E+03  d E =-.756013E+03  mag=     0.0000
  34 F= -.75602136E+03 E0= -.75602136E+03  d E =-.756021E+03  mag=     0.0000
  35 F= -.75602164E+03 E0= -.75602164E+03  d E =-.756022E+03  mag=     0.0000
  36 F= -.75602194E+03 E0= -.75602194E+03  d E =-.756022E+03  mag=     0.0000
  37 F= -.75602801E+03 E0= -.75602801E+03  d E =-.756028E+03  mag=     0.0000
  38 F= -.75602593E+03 E0= -.75602593E+03  d E =-.756026E+03  mag=     0.0000
  39 F= -.75600864E+03 E0= -.75600864E+03  d E =-.756009E+03  mag=    -0.0000
  40 F= -.75602889E+03 E0= -.75602889E+03  d E =-.756029E+03  mag=    -0.0000
  41 F= -.75606330E+03 E0= -.75606330E+03  d E =-.756063E+03  mag=    -0.0000
  42 F= -.75608621E+03 E0= -.75608621E+03  d E =-.756086E+03  mag=    -0.0000
  43 F= -.75609832E+03 E0= -.75609832E+03  d E =-.756098E+03  mag=    -0.0000
  44 F= -.75608975E+03 E0= -.75608975E+03  d E =-.756090E+03  mag=    -0.0000
  45 F= -.75609279E+03 E0= -.75609279E+03  d E =-.756093E+03  mag=    -0.0000
  46 F= -.75608332E+03 E0= -.75608332E+03  d E =-.756083E+03  mag=    -0.0000
  47 F= -.75598090E+03 E0= -.75598090E+03  d E =-.755981E+03  mag=    -0.0000
  48 F= -.75609330E+03 E0= -.75609330E+03  d E =-.756093E+03  mag=    -0.0000
  49 F= -.75610998E+03 E0= -.75610998E+03  d E =-.756110E+03  mag=    -0.0000
  50 F= -.75611708E+03 E0= -.75611708E+03  d E =-.756117E+03  mag=    -0.0000
  51 F= -.75612130E+03 E0= -.75612130E+03  d E =-.756121E+03  mag=    -0.0000
  52 F= -.75612218E+03 E0= -.75612218E+03  d E =-.756122E+03  mag=    -0.0000
  53 F= -.75556910E+03 E0= -.75556910E+03  d E =-.755569E+03  mag=    -0.0000
  54 F= -.75611268E+03 E0= -.75611268E+03  d E =-.756113E+03  mag=    -0.0000
  55 F= -.75612287E+03 E0= -.75612287E+03  d E =-.756123E+03  mag=    -0.0000
  56 F= -.75612571E+03 E0= -.75612571E+03  d E =-.756126E+03  mag=    -0.0000
  57 F= -.75612773E+03 E0= -.75612773E+03  d E =-.756128E+03  mag=    -0.0000
  58 F= -.75612175E+03 E0= -.75612175E+03  d E =-.756122E+03  mag=    -0.0000
  59 F= -.75613015E+03 E0= -.75613015E+03  d E =-.756130E+03  mag=    -0.0000
   1 F= -.75613258E+03 E0= -.75613258E+03  d E =-.527185E-45  mag=    -0.0000

       N       E                     dE             d eps       ncg     rms          rms(c)
DAV:   1    -0.756132555286E+03   -0.75613E+03   -0.71652E-04   864   0.653E-02    0.714E-02
DAV:   2    -0.756132577816E+03   -0.22530E-04   -0.19701E-04   856   0.399E-02    0.400E-02
DAV:   3    -0.756132577560E+03    0.25640E-06   -0.75075E-05   832   0.202E-02
   1 F= -.75613258E+03 E0= -.75613258E+03  d E =-.527185E-45  mag=    -0.0000

  free  energy   TOTEN  =      -756.13257756 eV
  energy  without entropy=     -756.13257756  energy(sigma->0) =     -756.13257756
```

With the other k-point the same atoms gave this.

```
   1 F= -.75613001E+03 E0= -.75613001E+03  d E =-.668629E-13  mag=    -0.0000
```

Among the native defects, the two relaxed states gave these values.

| State | E_defect − E_perfect (eV) | Far atoms' constant (V) | E_corr (eV) | E_f against the pure elements, at E_F = 0 (eV) |
|---|---|---|---|---|
| Co-on-V antisite at −1 | 9.736 | −0.030 | 0.259 | 8.91 |
| V-on-Co antisite at +1 | −6.765 | 0.056 | 0.233 | −5.45 |

The pair's cell lies −756.1326 − (−759.1772) = 3.045 eV from the perfect one, and its largest force ended at 0.144 eV/Å. The relaxation and the second sampling of k took 274 min of wall time on 16 CPU cores. Far apart the two are cheapest at charges −1 and +1, where they cost (9.736) + (0.259) + (−6.765) + (0.233) = 3.463 eV, counting each one's difference and its correction. Two such point charges attract by 0.630 eV among their images and by 0.611 eV alone, so +0.018 eV is added to the pair's cell. Their binding energy is 3.463 − (3.063) = 0.40 ± 0.21 eV, where a positive value means that they attract. The error bar covers the k-points, the corrections and the three relaxations, and leaves out strain between images and the functional. An exchange adds and removes nothing, so the pair costs 3.06 eV under any conditions.

At the undoped crystal's Fermi level at 600 K a lone defect can take another charge. In their lowest charges there, the two cost 3.46 eV when F-rich and 3.38 eV when F-poor, so against those the neutral pair is bound by 0.40 and 0.32 eV, to within 0.21 by the three cells' error bars and the Fermi level's. A charged pair wasn't tried, and could bind more.

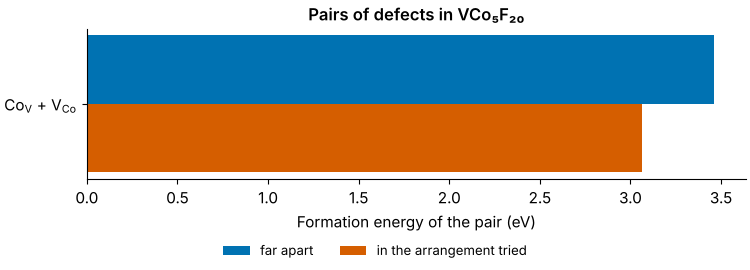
Each neutral pair's formation energy with its two defects far apart, and with the second on the nearest site of its kind to the first one's chosen site, which needn't be the closest pair in the crystal. The difference is their binding energy. A subscript is the site.

One arrangement of each pair was tried: the first defect on its chosen site, and the second on the nearest to that, which needn't be its own best. Another may bind more strongly. Only one start was given to the spins, and they needn't have ended as in the lone defects.

